# Simulated properties of K8MnZn2Co2Cu2PtF24, polymorph S1179 (part 2 of 3)

The nominal charges in K8MnZn2Co2Cu2PtF24 are K +1, Mn +2, Zn +2, Co +2, Cu +2, Pt +2 and F -1. A structure search gave the polymorphs and their orderings their names. “The learned potential” is the interatomic potential of that search. PET-MAD and PET-OMat are open learned potentials, and are named wherever they're used. Our DFT code, like VASP, is a plane-wave DFT code. These logs supplement a report on the compound, whose other calculations supply the inputs that aren't derived here.

## Molecular dynamics of K8MnZn2Co2Cu2PtF24, polymorph S1179

Classical molecular dynamics in a learned interatomic potential, by velocity Verlet with stochastic rescaling of the velocities and of the cell, which sample the constant-temperature, constant-pressure ensemble. It asks whether the structure survives heat, where it melts, and how its atoms move. The nuclei are classical, which overstates the heat capacity and the expansion of light or stiffly bound atoms near room temperature, and understates their motion. The potential has no explicit electrons or spins. The runs last tens of picoseconds in small boxes, so surviving them shows that nothing happens quickly, and says nothing of slow decomposition.

### The box

Relaxed again in the learned potential, the cell has 40 atoms, with a = 8.180, b = 9.113 and c = 9.162 Å, α = 113.7°, β = 116.5° and γ = 90.0°. Its volume is 13.651 Å³ per atom, 0.8% more than in r²SCAN+rVV10. This is the smallest cell with its shortest edges, and all directions below refer to it.

| Atom | Element | x | y | z |
| --- | --- | --- | --- | --- |
| 1 | F | 0.4321 | 0.7415 | 0.3758 |
| 2 | F | 0.5605 | 0.7501 | 0.1248 |
| 3 | F | 0.3711 | 0.0018 | 0.2522 |
| 4 | F | 0.3156 | 0.2511 | 0.1435 |
| 5 | F | 0.4149 | 0.2507 | 0.8775 |
| 6 | F | 0.2402 | 0.4898 | 0.9965 |
| 7 | F | 0.6820 | 0.7537 | 0.8759 |
| 8 | F | 0.8086 | 0.7520 | 0.6262 |
| 9 | F | 0.6109 | 0.9894 | 0.7371 |
| 10 | F | 0.5456 | 0.2497 | 0.6035 |
| 11 | F | 0.6894 | 0.2536 | 0.3767 |
| 12 | F | 0.4966 | 0.5000 | 0.5047 |
| 13 | F | 0.9342 | 0.7592 | 0.3807 |
| 14 | F | 0.0533 | 0.7534 | 0.1267 |
| 15 | F | 0.8675 | 0.0023 | 0.2491 |
| 16 | F | 0.8117 | 0.2518 | 0.1352 |
| 17 | F | 0.9492 | 0.2464 | 0.8750 |
| 18 | F | 0.7495 | 0.5128 | 0.0065 |
| 19 | F | 0.1786 | 0.7491 | 0.8693 |
| 20 | F | 0.3051 | 0.7503 | 0.6252 |
| 21 | F | 0.1240 | 0.0050 | 0.7568 |
| 22 | F | 0.0538 | 0.2516 | 0.6193 |
| 23 | F | 0.1750 | 0.2528 | 0.3763 |
| 24 | F | 0.9935 | 0.5064 | 0.4994 |
| 25 | K | 0.3615 | 0.4997 | 0.7420 |
| 26 | K | 0.2379 | 0.0028 | 0.4979 |
| 27 | K | 0.6229 | 0.4988 | 0.2573 |
| 28 | K | 0.4952 | 0.0031 | 0.0050 |
| 29 | K | 0.8686 | 0.4998 | 0.7421 |
| 30 | K | 0.7478 | 0.0027 | 0.4978 |
| 31 | K | 0.1224 | 0.4987 | 0.2572 |
| 32 | K | 0.9980 | 0.0031 | 0.0051 |
| 33 | Mn | 0.3060 | 0.7470 | 0.1241 |
| 34 | Co | 0.5560 | 0.7447 | 0.6241 |
| 35 | Co | 0.8083 | 0.7579 | 0.1284 |
| 36 | Cu | 0.1817 | 0.2482 | 0.8755 |
| 37 | Cu | 0.4299 | 0.2500 | 0.3718 |
| 38 | Zn | 0.0566 | 0.7540 | 0.6250 |
| 39 | Zn | 0.9345 | 0.2539 | 0.3811 |
| 40 | Pt | 0.6799 | 0.2511 | 0.8717 |

It was repeated 2×2×2 times, which gives 320 atoms and a box 14.3 Å wide at its narrowest. The time step was 2 fs, set by the lightest atom.

### Heating until it flows

Three independent runs began at 100 K and were heated at 20 K/ps at zero pressure, with the cell free to change size and shape. The first run's table has every element. Each row is a mean over 2 ps. An element's order is the projection of its 20 strongest Bragg amplitudes on those of the crystal at rest, Re Σ F(hkl) F₀(hkl)* / Σ |F₀(hkl)|². Vibration lowers it gently, and melting takes it to 0. Its move is the mean squared shift, in Å², of its atoms' mean positions since two rows before. The order counts as lost from where its mean over the atoms stays under 0.25, which sliding layers or turning groups can bring about too. The box flows from where every element's move stays over 1.5 Å².

| T (K) | Enthalpy (meV/atom) | V (Å³/atom) | F order | K order | Mn order | Co order | Cu order | Zn order | Pt order | Mean order | F move | K move | Mn move | Co move | Cu move | Zn move | Pt move |
| --- | --- | --- | --- | --- | --- | --- | --- | --- | --- | --- | --- | --- | --- | --- | --- | --- | --- |
| 120 | 0.0 | 13.703 | 0.94 | 0.98 | 1.00 | 1.00 | 1.00 | 1.00 | 1.00 | 0.96 | 0.00 | 0.00 | 0.00 | 0.00 | 0.00 | 0.00 | 0.00 |
| 160 | 9.0 | 13.737 | 0.93 | 0.97 | 1.00 | 1.00 | 0.99 | 0.99 | 1.00 | 0.95 | 0.00 | 0.00 | 0.00 | 0.00 | 0.00 | 0.00 | 0.00 |
| 200 | 20.1 | 13.807 | 0.91 | 0.96 | 1.00 | 0.99 | 0.99 | 0.99 | 1.00 | 0.94 | 0.01 | 0.00 | 0.00 | 0.00 | 0.00 | 0.00 | 0.00 |
| 240 | 30.0 | 13.838 | 0.89 | 0.96 | 1.00 | 0.99 | 0.98 | 0.99 | 1.00 | 0.92 | 0.01 | 0.00 | 0.00 | 0.00 | 0.01 | 0.00 | 0.00 |
| 280 | 37.6 | 13.836 | 0.88 | 0.95 | 0.99 | 0.99 | 0.98 | 0.99 | 1.00 | 0.91 | 0.01 | 0.00 | 0.00 | 0.00 | 0.01 | 0.00 | 0.00 |
| 320 | 48.3 | 13.856 | 0.85 | 0.94 | 0.99 | 0.99 | 0.98 | 0.99 | 0.99 | 0.90 | 0.01 | 0.00 | 0.00 | 0.00 | 0.00 | 0.00 | 0.00 |
| 360 | 59.4 | 13.981 | 0.85 | 0.93 | 0.99 | 0.99 | 0.98 | 0.99 | 0.99 | 0.89 | 0.01 | 0.00 | 0.00 | 0.00 | 0.00 | 0.00 | 0.00 |
| 400 | 67.7 | 13.973 | 0.84 | 0.93 | 0.99 | 0.98 | 0.97 | 0.98 | 0.99 | 0.88 | 0.01 | 0.00 | 0.00 | 0.00 | 0.00 | 0.00 | 0.00 |
| 440 | 78.2 | 13.944 | 0.83 | 0.92 | 0.99 | 0.99 | 0.97 | 0.98 | 0.99 | 0.88 | 0.00 | 0.00 | 0.00 | 0.00 | 0.00 | 0.00 | 0.00 |
| 480 | 86.9 | 14.031 | 0.83 | 0.92 | 0.99 | 0.98 | 0.97 | 0.98 | 0.99 | 0.88 | 0.01 | 0.00 | 0.00 | 0.00 | 0.00 | 0.00 | 0.00 |
| 520 | 100.8 | 14.061 | 0.80 | 0.91 | 0.99 | 0.98 | 0.97 | 0.98 | 0.99 | 0.86 | 0.01 | 0.00 | 0.00 | 0.00 | 0.00 | 0.00 | 0.00 |
| 560 | 107.2 | 14.101 | 0.80 | 0.90 | 0.99 | 0.98 | 0.97 | 0.98 | 0.99 | 0.86 | 0.01 | 0.00 | 0.00 | 0.00 | 0.00 | 0.00 | 0.00 |
| 600 | 120.1 | 14.097 | 0.79 | 0.90 | 0.99 | 0.98 | 0.96 | 0.98 | 0.99 | 0.85 | 0.01 | 0.00 | 0.00 | 0.00 | 0.00 | 0.00 | 0.00 |
| 640 | 129.7 | 14.131 | 0.79 | 0.89 | 0.99 | 0.98 | 0.96 | 0.98 | 0.99 | 0.85 | 0.01 | 0.00 | 0.00 | 0.00 | 0.00 | 0.00 | 0.00 |
| 680 | 143.6 | 14.225 | 0.77 | 0.89 | 0.99 | 0.98 | 0.96 | 0.97 | 0.99 | 0.84 | 0.01 | 0.00 | 0.00 | 0.00 | 0.00 | 0.00 | 0.00 |
| 720 | 154.8 | 14.248 | 0.76 | 0.88 | 0.99 | 0.97 | 0.96 | 0.97 | 0.99 | 0.82 | 0.01 | 0.00 | 0.00 | 0.00 | 0.00 | 0.00 | 0.00 |
| 760 | 161.8 | 14.342 | 0.75 | 0.87 | 0.98 | 0.97 | 0.95 | 0.96 | 0.99 | 0.82 | 0.01 | 0.01 | 0.00 | 0.00 | 0.01 | 0.00 | 0.00 |
| 800 | 174.9 | 14.303 | 0.73 | 0.86 | 0.98 | 0.96 | 0.95 | 0.96 | 0.98 | 0.80 | 0.02 | 0.01 | 0.01 | 0.01 | 0.02 | 0.01 | 0.00 |
| 840 | 187.7 | 14.444 | 0.73 | 0.85 | 0.98 | 0.97 | 0.95 | 0.96 | 0.98 | 0.80 | 0.04 | 0.02 | 0.01 | 0.00 | 0.03 | 0.01 | 0.00 |
| 880 | 197.6 | 14.362 | 0.71 | 0.86 | 0.98 | 0.97 | 0.94 | 0.96 | 0.98 | 0.79 | 0.04 | 0.02 | 0.01 | 0.01 | 0.04 | 0.02 | 0.00 |
| 920 | 202.0 | 14.416 | 0.71 | 0.86 | 0.98 | 0.96 | 0.94 | 0.96 | 0.98 | 0.79 | 0.07 | 0.03 | 0.01 | 0.01 | 0.05 | 0.02 | 0.01 |
| 960 | 216.6 | 14.522 | 0.69 | 0.84 | 0.98 | 0.96 | 0.94 | 0.95 | 0.98 | 0.77 | 0.06 | 0.03 | 0.01 | 0.01 | 0.04 | 0.02 | 0.01 |
| 1000 | 229.6 | 14.634 | 0.67 | 0.83 | 0.97 | 0.96 | 0.93 | 0.94 | 0.98 | 0.76 | 0.03 | 0.01 | 0.01 | 0.00 | 0.02 | 0.01 | 0.00 |
| 1040 | 239.7 | 14.709 | 0.67 | 0.82 | 0.98 | 0.95 | 0.94 | 0.94 | 0.98 | 0.76 | 0.02 | 0.01 | 0.01 | 0.01 | 0.02 | 0.01 | 0.00 |
| 1080 | 256.7 | 14.785 | 0.66 | 0.81 | 0.98 | 0.95 | 0.93 | 0.95 | 0.97 | 0.75 | 0.03 | 0.01 | 0.00 | 0.01 | 0.01 | 0.01 | 0.02 |
| 1120 | 270.3 | 14.846 | 0.65 | 0.80 | 0.98 | 0.94 | 0.92 | 0.94 | 0.97 | 0.74 | 0.02 | 0.01 | 0.01 | 0.01 | 0.01 | 0.01 | 0.01 |
| 1160 | 266.1 | 14.852 | 0.64 | 0.80 | 0.97 | 0.94 | 0.92 | 0.94 | 0.98 | 0.73 | 0.03 | 0.02 | 0.01 | 0.01 | 0.02 | 0.01 | 0.01 |
| 1200 | 283.1 | 14.970 | 0.61 | 0.79 | 0.97 | 0.94 | 0.91 | 0.93 | 0.97 | 0.71 | 0.07 | 0.04 | 0.02 | 0.02 | 0.05 | 0.04 | 0.01 |
| 1240 | 298.2 | 14.931 | 0.59 | 0.77 | 0.97 | 0.93 | 0.91 | 0.93 | 0.95 | 0.69 | 0.07 | 0.03 | 0.01 | 0.02 | 0.04 | 0.02 | 0.09 |
| 1280 | 323.2 | 15.349 | 0.57 | 0.76 | 0.96 | 0.93 | 0.90 | 0.91 | 0.95 | 0.67 | 0.13 | 0.04 | 0.02 | 0.02 | 0.05 | 0.05 | 0.07 |
| 1320 | 334.7 | 15.438 | 0.56 | 0.75 | 0.96 | 0.92 | 0.89 | 0.91 | 0.95 | 0.67 | 0.06 | 0.02 | 0.01 | 0.02 | 0.03 | 0.02 | 0.01 |
| 1360 | 335.5 | 15.392 | 0.54 | 0.73 | 0.96 | 0.90 | 0.89 | 0.91 | 0.94 | 0.65 | 0.03 | 0.02 | 0.01 | 0.01 | 0.01 | 0.03 | 0.08 |
| 1400 | 352.3 | 15.562 | 0.55 | 0.74 | 0.96 | 0.91 | 0.90 | 0.89 | 0.96 | 0.66 | 0.06 | 0.03 | 0.02 | 0.03 | 0.04 | 0.03 | 0.09 |
| 1440 | 375.8 | 15.850 | 0.49 | 0.71 | 0.95 | 0.87 | 0.88 | 0.87 | 0.95 | 0.62 | 0.13 | 0.04 | 0.01 | 0.03 | 0.05 | 0.04 | 0.06 |
| 1480 | 386.4 | 15.858 | 0.49 | 0.71 | 0.95 | 0.89 | 0.87 | 0.87 | 0.96 | 0.62 | 0.20 | 0.02 | 0.03 | 0.02 | 0.03 | 0.04 | 0.01 |
| 1520 | 385.5 | 15.701 | 0.50 | 0.69 | 0.95 | 0.89 | 0.87 | 0.88 | 0.95 | 0.62 | 0.11 | 0.05 | 0.01 | 0.04 | 0.08 | 0.07 | 0.04 |
| 1560 | 415.1 | 15.851 | 0.49 | 0.69 | 0.95 | 0.89 | 0.86 | 0.88 | 0.95 | 0.61 | 0.06 | 0.03 | 0.02 | 0.03 | 0.03 | 0.03 | 0.03 |
| 1600 | 422.9 | 16.228 | 0.44 | 0.64 | 0.94 | 0.84 | 0.86 | 0.84 | 0.95 | 0.56 | 0.08 | 0.04 | 0.02 | 0.05 | 0.05 | 0.05 | 0.03 |
| 1640 | 474.8 | 17.818 | 0.23 | 0.46 | 0.83 | 0.65 | 0.58 | 0.69 | 0.87 | 0.37 | 0.71 | 0.26 | 0.20 | 0.32 | 0.47 | 0.39 | 0.22 |
| 1680 | 539.5 | 20.058 | 0.03 | 0.10 | 0.60 | 0.18 | 0.22 | 0.21 | 0.57 | 0.10 | 7.39 | 4.21 | 1.40 | 3.20 | 2.75 | 5.97 | 2.53 |
| 1720 | 573.0 | 21.523 | -0.01 | 0.00 | 0.16 | 0.06 | 0.03 | 0.04 | 0.09 | 0.01 | 16.65 | 18.92 | 7.15 | 11.48 | 9.33 | 12.15 | 8.45 |
| 1760 | 581.3 | 22.609 | 0.00 | 0.00 | 0.17 | -0.04 | 0.08 | -0.03 | 0.05 | 0.01 | 20.05 | 19.10 | 10.02 | 12.91 | 14.01 | 11.31 | 9.64 |
| 1800 | 609.3 | 23.083 | -0.01 | 0.01 | 0.06 | 0.02 | 0.03 | -0.02 | -0.03 | 0.00 | 20.07 | 19.89 | 13.25 | 10.30 | 11.93 | 14.22 | 9.59 |
| 1840 | 640.4 | 23.665 | 0.00 | 0.00 | -0.01 | 0.01 | 0.06 | 0.03 | 0.00 | 0.00 | 27.75 | 28.99 | 13.34 | 16.43 | 21.51 | 23.48 | 18.88 |
| 1880 | 667.1 | 24.471 | 0.00 | 0.01 | -0.04 | 0.00 | 0.01 | 0.00 | 0.01 | 0.00 | 30.44 | 35.20 | 26.26 | 25.27 | 23.36 | 23.56 | 23.41 |

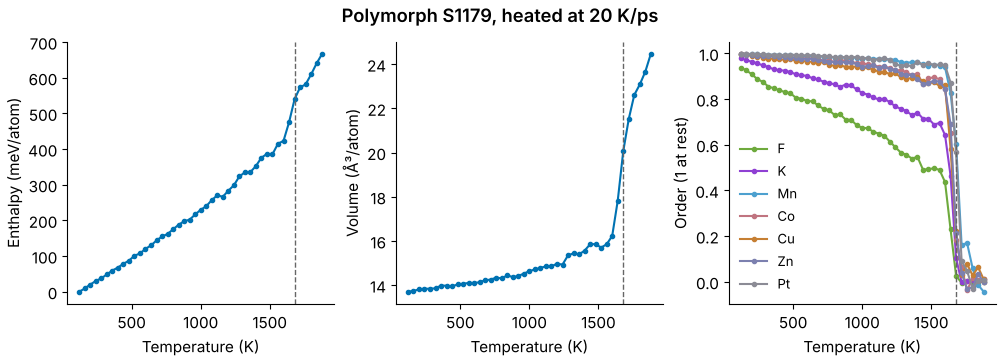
The enthalpy (from the first point), volume and each element's order as polymorph S1179 is heated at 20 K/ps in the learned potential. The dashed line, at 1680 K, is where the order's mean over the atoms falls under 0.25 for good.

Heated at 20 K/ps, the crystal lost its order at about 1680 K, and all its atoms flowed from about 1720 K. A perfect crystal with no surface superheats at this rate, so it would melt below where it flowed.

Another run, with the order's mean over the atoms, and the least move among the elements:

| T (K) | Enthalpy (meV/atom) | V (Å³/atom) | Mean order | Move |
| --- | --- | --- | --- | --- |
| 120 | 0.0 | 13.719 | 0.96 | 0.00 |
| 160 | 12.1 | 13.740 | 0.95 | 0.00 |
| 200 | 21.6 | 13.752 | 0.94 | 0.00 |
| 240 | 30.9 | 13.784 | 0.94 | 0.00 |
| 280 | 41.2 | 13.821 | 0.92 | 0.00 |
| 320 | 49.9 | 13.861 | 0.92 | 0.00 |
| 360 | 60.4 | 13.912 | 0.91 | 0.00 |
| 400 | 72.5 | 13.923 | 0.90 | 0.00 |
| 440 | 82.3 | 14.035 | 0.88 | 0.00 |
| 480 | 93.7 | 14.024 | 0.87 | 0.00 |
| 520 | 106.8 | 14.077 | 0.86 | 0.00 |
| 560 | 114.4 | 14.082 | 0.85 | 0.00 |
| 600 | 123.9 | 14.156 | 0.85 | 0.00 |
| 640 | 133.3 | 14.165 | 0.84 | 0.00 |
| 680 | 146.2 | 14.274 | 0.82 | 0.00 |
| 720 | 155.3 | 14.323 | 0.78 | 0.00 |
| 760 | 162.0 | 14.369 | 0.79 | 0.01 |
| 800 | 185.6 | 14.526 | 0.79 | 0.00 |
| 840 | 189.8 | 14.608 | 0.77 | 0.00 |
| 880 | 204.7 | 14.606 | 0.77 | 0.00 |
| 920 | 211.0 | 14.619 | 0.77 | 0.00 |
| 960 | 220.7 | 14.706 | 0.77 | 0.01 |
| 1000 | 230.7 | 14.711 | 0.76 | 0.00 |
| 1040 | 239.9 | 14.797 | 0.75 | 0.00 |
| 1080 | 245.1 | 14.785 | 0.75 | 0.00 |
| 1120 | 263.3 | 15.010 | 0.72 | 0.00 |
| 1160 | 280.3 | 15.006 | 0.73 | 0.00 |
| 1200 | 291.1 | 15.031 | 0.72 | 0.01 |
| 1240 | 313.4 | 15.183 | 0.70 | 0.01 |
| 1280 | 312.9 | 14.986 | 0.69 | 0.00 |
| 1320 | 338.2 | 15.354 | 0.67 | 0.01 |
| 1360 | 337.8 | 15.419 | 0.66 | 0.01 |
| 1400 | 348.8 | 15.379 | 0.65 | 0.01 |
| 1440 | 367.8 | 15.399 | 0.64 | 0.01 |
| 1480 | 379.3 | 15.558 | 0.64 | 0.01 |
| 1520 | 408.7 | 15.996 | 0.58 | 0.02 |
| 1560 | 436.3 | 16.156 | 0.55 | 0.05 |
| 1600 | 462.5 | 17.229 | 0.41 | 0.08 |
| 1640 | 521.5 | 19.288 | 0.15 | 1.18 |
| 1680 | 560.3 | 20.615 | 0.03 | 6.35 |
| 1720 | 578.9 | 21.500 | 0.01 | 9.20 |
| 1760 | 593.6 | 21.917 | 0.00 | 9.66 |
| 1800 | 614.2 | 22.772 | 0.00 | 9.63 |
| 1840 | 639.4 | 23.872 | 0.01 | 12.72 |
| 1880 | 662.2 | 24.031 | 0.00 | 7.30 |

Another run, with the order's mean over the atoms, and the least move among the elements:

| T (K) | Enthalpy (meV/atom) | V (Å³/atom) | Mean order | Move |
| --- | --- | --- | --- | --- |
| 120 | 0.0 | 13.735 | 0.96 | 0.00 |
| 160 | 8.7 | 13.710 | 0.95 | 0.00 |
| 200 | 19.6 | 13.731 | 0.94 | 0.00 |
| 240 | 30.6 | 13.814 | 0.93 | 0.00 |
| 280 | 38.9 | 13.848 | 0.93 | 0.00 |
| 320 | 49.5 | 13.890 | 0.91 | 0.00 |
| 360 | 60.0 | 13.903 | 0.90 | 0.00 |
| 400 | 69.5 | 13.922 | 0.89 | 0.00 |
| 440 | 82.1 | 14.046 | 0.89 | 0.00 |
| 480 | 87.0 | 14.003 | 0.88 | 0.00 |
| 520 | 100.9 | 14.096 | 0.87 | 0.00 |
| 560 | 112.8 | 14.168 | 0.86 | 0.00 |
| 600 | 120.9 | 14.173 | 0.85 | 0.00 |
| 640 | 136.7 | 14.132 | 0.85 | 0.00 |
| 680 | 143.1 | 14.295 | 0.82 | 0.00 |
| 720 | 149.5 | 14.300 | 0.82 | 0.00 |
| 760 | 161.1 | 14.355 | 0.81 | 0.00 |
| 800 | 173.3 | 14.404 | 0.80 | 0.00 |
| 840 | 184.8 | 14.343 | 0.80 | 0.00 |
| 880 | 194.9 | 14.452 | 0.80 | 0.00 |
| 920 | 204.3 | 14.505 | 0.78 | 0.00 |
| 960 | 216.3 | 14.555 | 0.77 | 0.01 |
| 1000 | 226.9 | 14.704 | 0.76 | 0.01 |
| 1040 | 243.7 | 14.770 | 0.76 | 0.00 |
| 1080 | 257.2 | 14.868 | 0.75 | 0.01 |
| 1120 | 268.1 | 14.873 | 0.73 | 0.00 |
| 1160 | 278.2 | 14.967 | 0.72 | 0.00 |
| 1200 | 294.1 | 15.163 | 0.71 | 0.00 |
| 1240 | 298.3 | 15.041 | 0.70 | 0.00 |
| 1280 | 321.6 | 15.226 | 0.68 | 0.01 |
| 1320 | 323.8 | 15.323 | 0.68 | 0.01 |
| 1360 | 344.3 | 15.313 | 0.68 | 0.01 |
| 1400 | 369.3 | 15.411 | 0.65 | 0.02 |
| 1440 | 379.6 | 15.656 | 0.65 | 0.02 |
| 1480 | 379.5 | 15.429 | 0.64 | 0.01 |
| 1520 | 385.8 | 15.581 | 0.62 | 0.02 |
| 1560 | 387.7 | 15.549 | 0.64 | 0.02 |
| 1600 | 437.1 | 16.213 | 0.52 | 0.05 |
| 1640 | 476.9 | 17.045 | 0.42 | 0.17 |
| 1680 | 533.6 | 18.920 | 0.18 | 1.02 |
| 1720 | 585.1 | 21.177 | 0.04 | 4.56 |
| 1760 | 608.4 | 21.740 | 0.00 | 8.30 |
| 1800 | 602.6 | 21.592 | -0.01 | 14.40 |
| 1840 | 616.3 | 22.309 | 0.01 | 14.33 |
| 1880 | 655.2 | 24.008 | 0.00 | 8.63 |
| 1920 | 669.9 | 24.345 | 0.00 | 10.78 |

Read in the same way, the runs give:

| Run | Order lost (K) | Flows (K) |
| --- | --- | --- |
| 1 | 1680 | 1720 |
| 2 | 1640 | 1680 |
| 3 | 1680 | 1720 |

Over 3 independent heating runs the order was lost at 1667 ± 20 K. That error is the runs' scatter, and leaves out the potential's own. It is the standard error of the mean, or half the step between rows if that is larger.

### The crystal beside its own melt

A second copy of the box was melted, and cooled to 1200 K. That melt and the crystal were each followed there for 8 ps at zero pressure. The enthalpy is from the crystal at rest. Errors are from five blocks, and are doubled, since blocks so short are correlated.

|  | Enthalpy (meV/atom) | V (Å³/atom) |
| --- | --- | --- |
| Crystal | 319.5 ± 6.8 | 15.027 ± 0.039 |
| Melt | 453.6 ± 6.5 | 20.309 ± 0.186 |

So the heat of melting at that temperature is 453.6 − 319.5 = 134 ± 9 meV per atom, and the volume changes by 20.309/15.027 − 1 = 35%. A melt that is thick at that temperature may not have had time to settle, which those errors leave out.

A surface takes away the barrier to melting, so such a melt was stacked on a slab of the crystal 33.3 Å thick, cut across the b axis where that leaves the least dipole. That gave 960 atoms, 57.1 Å long, with two interfaces of 288 Å². Copies settled for 4 ps at each temperature and then ran for 40 ps at zero pressure. Melting takes up heat and freezing gives it out, so the enthalpy shows which side grows. The table has it in meV per atom, from the mean of each run's first three values.

| Time (ps) | 960 K | 1080 K | 1200 K | 1320 K | 1440 K | 1570 K |
| --- | --- | --- | --- | --- | --- | --- |
| 1 | 2.8 | 1.5 | 3.1 | -9.7 | -11.3 | -18.3 |
| 3 | -2.8 | -2.8 | -0.4 | 2.6 | -0.1 | 2.7 |
| 5 | 0.0 | 1.4 | -2.7 | 7.1 | 11.4 | 15.6 |
| 7 | -3.5 | -4.3 | -0.7 | 6.3 | 17.1 | 20.7 |
| 9 | -5.1 | 0.7 | -2.9 | 12.4 | 27.5 | 18.2 |
| 11 | -5.4 | 5.6 | 0.0 | 19.0 | 30.8 | 28.4 |
| 13 | -7.6 | 0.3 | -6.9 | 25.4 | 42.6 | 22.4 |
| 15 | -5.7 | -1.4 | -3.4 | 32.5 | 43.6 | 27.2 |
| 17 | -1.6 | -5.4 | -5.2 | 35.2 | 41.6 | 28.7 |
| 19 | -5.4 | -7.3 | 4.3 | 42.7 | 43.1 | 29.1 |
| 21 | -5.8 | 1.1 | 3.3 | 52.6 | 42.1 | 20.2 |
| 23 | -6.1 | -4.9 | -1.3 | 46.6 | 50.9 | 29.4 |
| 25 | -3.3 | -4.2 | -0.4 | 56.7 | 44.0 | 32.1 |
| 27 | 0.3 | -1.9 | -2.0 | 61.2 | 43.0 | 31.8 |
| 29 | 0.6 | -7.1 | -1.5 | 67.1 | 46.6 | 31.2 |
| 31 | -6.6 | -6.4 | -11.2 | 54.0 | 50.0 | 32.3 |
| 33 | -5.7 | -2.1 | 3.6 | 65.3 | 41.0 | 37.9 |
| 35 | -10.9 | 2.2 | -2.7 | 61.8 | 51.5 | 36.9 |
| 37 | -11.4 | 2.4 | -9.3 | 64.6 | 43.0 | 30.5 |
| 39 | -10.7 | -4.4 | 2.4 | 64.8 | 50.7 | 28.1 |

The mean of the last three values, over the heat of melting of 134 meV per atom, is the run's rise, which is about the share of the box that melted between those times. It misses what melted sooner, so it can be small in a hot run whose slab has gone. Its error is from the scatter between successive values, taken 1.6 times since they are correlated. The table also gives the share of each element's atoms in the slab that ended within 1.5 Å of where they began, and the share of the melt's atoms within 0.7 Å of the crystal's lattice, carried on beyond its faces, at the start and at the end. A run melts if its rise is over 6% and over twice its error. If instead no element kept 30% of its places, its slab counts as gone, by melting while it settled, provided that a colder run melted. Otherwise it has only left its places, as sliding would do too. It grows if half the melt ends on the lattice, or if the enthalpy fell by 6% and the share on the lattice rose by 10 points, since a cold melt also gives out heat by relaxing.

| T (K) | Rise (%) | F kept (%) | K kept (%) | Mn kept (%) | Co kept (%) | Cu kept (%) | Zn kept (%) | Pt kept (%) | Melt on the lattice (%) | Verdict |
| --- | --- | --- | --- | --- | --- | --- | --- | --- | --- | --- |
| 960 | -8 ± 2 | 92 | 99 | 100 | 100 | 97 | 94 | 81 | 3 to 6 | steady |
| 1080 | 0 ± 3 | 85 | 91 | 100 | 97 | 78 | 84 | 75 | 4 to 6 | steady |
| 1200 | -2 ± 4 | 76 | 88 | 88 | 94 | 75 | 81 | 81 | 5 to 7 | steady |
| 1320 | 47 ± 4 | 2 | 3 | 0 | 3 | 0 | 3 | 0 | 7 to 3 | melts |
| 1440 | 36 ± 5 | 0 | 1 | 0 | 0 | 0 | 0 | 0 | 5 to 4 | melts |
| 1570 | 24 ± 5 | 0 | 0 | 0 | 0 | 0 | 0 | 0 | 3 to 3 | melts |

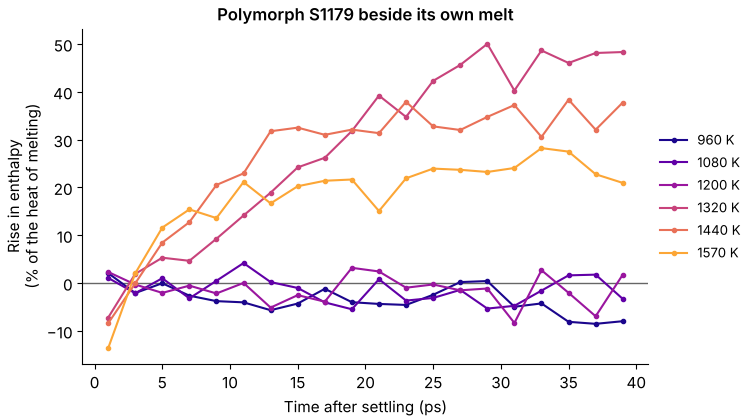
The enthalpy of a box of polymorph S1179 and its melt against time, at 6 temperatures, from each run's start and as a share of the heat of melting. A rising line is melting, and a falling one is growth or a relaxing melt. A level line is a slab that neither melts nor grows, or one that has already gone.

Beside its own melt it melted from 1320 K, and at 1200 K did not clearly melt in 40 ps. It was never seen to grow, so the melting point may be well below 1320 K, and below runs in which the slab stood. A complex crystal grows far more slowly than it melts, and a slab this thin can melt a little below the bulk. This is melting to a liquid of the same composition, and a real sample may first split into other compounds, which takes longer than any of these runs.

### Runs at fixed temperatures

Independent runs began from the crystal at rest. Each settled for 10 ps and was measured for 20 ps at zero pressure, and then ran for 20 ps in its mean cell with a weak thermostat, so that the vibrations are undisturbed. The temperatures were chosen from the runs above. The enthalpy is measured from the crystal at rest, and errors are from five blocks.

| T set (K) | T found (K) | Enthalpy (meV/atom) | V (Å³/atom) | a (Å) | b (Å) | c (Å) | α (°) | β (°) | γ (°) |
| --- | --- | --- | --- | --- | --- | --- | --- | --- | --- |
| 300 | 297 | 74.6 ± 0.5 | 13.909 ± 0.003 | 8.365 ± 0.007 | 9.105 ± 0.007 | 9.195 ± 0.004 | 113.64 ± 0.09 | 117.15 ± 0.02 | 89.95 ± 0.09 |
| 525 | 529 | 134.5 ± 2.4 | 14.105 ± 0.017 | 8.389 ± 0.019 | 9.147 ± 0.009 | 9.256 ± 0.018 | 113.87 ± 0.15 | 116.98 ± 0.16 | 89.88 ± 0.18 |
| 750 | 741 | 190.0 ± 0.9 | 14.406 ± 0.010 | 8.390 ± 0.018 | 9.178 ± 0.013 | 9.412 ± 0.012 | 114.33 ± 0.17 | 116.40 ± 0.16 | 90.02 ± 0.10 |
| 1000 | 967 | 252.1 ± 2.3 | 14.652 ± 0.030 | 8.449 ± 0.031 | 9.257 ± 0.025 | 9.432 ± 0.015 | 114.03 ± 0.05 | 116.65 ± 0.15 | 90.23 ± 0.06 |
| 1225 | 1251 | 335.6 ± 0.8 | 15.066 ± 0.048 | 8.491 ± 0.039 | 9.386 ± 0.038 | 9.480 ± 0.023 | 113.92 ± 0.12 | 116.47 ± 0.22 | 90.04 ± 0.16 |

A run that is still changing shows a drift. These are successive tenths of each measured stretch, as the enthalpy in meV per atom and V in Å³ per atom.

| Tenth | 300 K | 525 K | 750 K | 1000 K | 1225 K |
| --- | --- | --- | --- | --- | --- |
| 1 | 75.7, 13.911 | 133.1, 14.094 | 190.7, 14.450 | 252.7, 14.669 | 343.1, 15.104 |
| 2 | 76.6, 13.895 | 137.4, 14.119 | 184.8, 14.300 | 260.1, 14.753 | 329.3, 14.989 |
| 3 | 73.2, 13.928 | 144.5, 14.143 | 188.3, 14.487 | 255.7, 14.744 | 328.9, 15.084 |
| 4 | 73.9, 13.910 | 141.5, 14.113 | 189.7, 14.385 | 255.3, 14.573 | 339.3, 15.207 |
| 5 | 76.0, 13.908 | 135.5, 14.159 | 193.2, 14.439 | 244.6, 14.590 | 340.8, 14.904 |
| 6 | 74.3, 13.898 | 133.4, 14.086 | 186.6, 14.386 | 249.4, 14.671 | 335.5, 14.872 |
| 7 | 73.9, 13.925 | 127.9, 14.021 | 192.1, 14.430 | 257.6, 14.771 | 333.1, 15.158 |
| 8 | 73.8, 13.903 | 129.5, 14.057 | 189.1, 14.364 | 253.2, 14.649 | 338.0, 15.120 |
| 9 | 74.7, 13.895 | 133.4, 14.122 | 188.5, 14.380 | 241.1, 14.528 | 337.8, 15.193 |
| 10 | 74.0, 13.915 | 129.1, 14.135 | 197.3, 14.440 | 251.2, 14.569 | 330.2, 15.028 |

Straight lines were put through the runs at 300, 525, 750, 1000 and 1225 K. They take the two coldest runs, and further ones for as long as the framework stands, no element diffuses and the relaxed frame stays within 3 meV per atom of the coldest's (below). A line's slope is Σ (T − T̄) y / Σ (T − T̄)², where T is the temperature found and Σ (T − T̄)² = 551976 K². With y = ln V, the volume's expansion is 46.643/551976 = 85 ± 4 × 10⁻⁶/K. The same for a, b and c gives 16 ± 5, 31 ± 4 and 34 ± 6 × 10⁻⁶/K. With y the enthalpy in meV, the heat capacity is 150688/551976 = 0.2730 meV/K per atom, or 3.17 ± 0.05 k. The errors are from the blocks' errors, or from the points' scatter about the line where that is larger. These are means over that range with classical nuclei, and a classical harmonic crystal has exactly 3 k.

### Whether it survives

The last frame of each run was relaxed at 0 K, cell and all. A crystal that only vibrated returns to its starting energy, one that gathered defects ends above it, and an end below it is a lower structure or distortion that this box can hold. The framework counts as standing if the order's mean over the atoms is over 0.2 and some element's is over 0.3.

| T (K) | F order | K order | Mn order | Co order | Cu order | Zn order | Pt order | Mean order | Relaxed energy (meV/atom) | Relaxed V (Å³/atom) | Atoms off their sites |
| --- | --- | --- | --- | --- | --- | --- | --- | --- | --- | --- | --- |
| 300 | 0.86 | 0.94 | 0.99 | 0.99 | 0.98 | 0.99 | 1.00 | 0.90 | -2.3 | 13.661 | 0 |
| 525 | 0.79 | 0.91 | 0.99 | 0.98 | 0.97 | 0.97 | 0.99 | 0.85 | -3.8 | 13.705 | 2 F |
| 750 | 0.72 | 0.86 | 0.99 | 0.96 | 0.95 | 0.95 | 0.99 | 0.80 | -4.7 | 13.689 | 1 F |
| 1000 | 0.67 | 0.83 | 0.98 | 0.95 | 0.93 | 0.94 | 0.96 | 0.76 | -4.6 | 13.697 | 1 F, 1 Pt |
| 1225 | 0.60 | 0.78 | 0.97 | 0.93 | 0.92 | 0.93 | 0.95 | 0.71 | 0.2 | 13.695 | 4 F, 2 Pt |

The framework stood for 50 ps at 300, 525, 750, 1000 and 1225 K. That from 750 K ended 4.7 meV per atom below the starting structure, with 1 atom more than 0.7 Å from any starting site of its element, and 300, 525 and 1000 K gave a lower state too. That from 1225 K ended level with the starting structure, with 6 atoms more than 0.7 Å from any starting site of their element. No element's own diffusion was resolved while the framework stood.

### Thermal motion

The atoms' paths were followed over the last 40 ps of each run.

The mean squared displacement of F, in Å²:

| Time (ps) | 300 K | 525 K | 750 K | 1000 K | 1225 K |
| --- | --- | --- | --- | --- | --- |
| 0.05 | 0.060 | 0.104 | 0.152 | 0.197 | 0.251 |
| 0.10 | 0.115 | 0.194 | 0.282 | 0.363 | 0.467 |
| 0.15 | 0.126 | 0.212 | 0.309 | 0.400 | 0.519 |
| 0.25 | 0.133 | 0.219 | 0.317 | 0.416 | 0.548 |
| 0.45 | 0.124 | 0.195 | 0.280 | 0.370 | 0.505 |
| 0.75 | 0.114 | 0.193 | 0.265 | 0.352 | 0.488 |
| 1.35 | 0.117 | 0.198 | 0.269 | 0.363 | 0.511 |
| 2.30 | 0.117 | 0.206 | 0.289 | 0.381 | 0.528 |
| 4.00 | 0.119 | 0.204 | 0.285 | 0.389 | 0.546 |
| 6.00 | 0.117 | 0.205 | 0.284 | 0.397 | 0.543 |
| 8.00 | 0.120 | 0.214 | 0.289 | 0.398 | 0.541 |
| 10.00 | 0.120 | 0.215 | 0.288 | 0.411 | 0.555 |
| 12.00 | 0.114 | 0.224 | 0.289 | 0.418 | 0.529 |
| 14.00 | 0.121 | 0.227 | 0.276 | 0.440 | 0.562 |
| 16.00 | 0.115 | 0.228 | 0.299 | 0.430 | 0.590 |

The mean squared displacement of K, in Å²:

| Time (ps) | 300 K | 525 K | 750 K | 1000 K | 1225 K |
| --- | --- | --- | --- | --- | --- |
| 0.05 | 0.041 | 0.072 | 0.106 | 0.136 | 0.170 |
| 0.10 | 0.112 | 0.198 | 0.289 | 0.369 | 0.465 |
| 0.15 | 0.143 | 0.251 | 0.370 | 0.476 | 0.608 |
| 0.25 | 0.080 | 0.155 | 0.251 | 0.343 | 0.476 |
| 0.45 | 0.105 | 0.183 | 0.279 | 0.364 | 0.485 |
| 0.75 | 0.092 | 0.165 | 0.246 | 0.325 | 0.442 |
| 1.35 | 0.088 | 0.161 | 0.242 | 0.325 | 0.452 |
| 2.30 | 0.089 | 0.169 | 0.260 | 0.348 | 0.466 |
| 4.00 | 0.093 | 0.168 | 0.256 | 0.343 | 0.465 |
| 6.00 | 0.092 | 0.167 | 0.247 | 0.348 | 0.455 |
| 8.00 | 0.092 | 0.174 | 0.259 | 0.347 | 0.461 |
| 10.00 | 0.094 | 0.173 | 0.262 | 0.346 | 0.472 |
| 12.00 | 0.092 | 0.173 | 0.264 | 0.360 | 0.460 |
| 14.00 | 0.094 | 0.182 | 0.256 | 0.348 | 0.463 |
| 16.00 | 0.095 | 0.177 | 0.258 | 0.369 | 0.463 |

The mean squared displacement of Mn, in Å²:

| Time (ps) | 300 K | 525 K | 750 K | 1000 K | 1225 K |
| --- | --- | --- | --- | --- | --- |
| 0.05 | 0.022 | 0.040 | 0.061 | 0.081 | 0.103 |
| 0.10 | 0.037 | 0.070 | 0.114 | 0.160 | 0.213 |
| 0.15 | 0.037 | 0.071 | 0.121 | 0.176 | 0.248 |
| 0.25 | 0.039 | 0.074 | 0.123 | 0.185 | 0.263 |
| 0.45 | 0.036 | 0.066 | 0.114 | 0.165 | 0.235 |
| 0.75 | 0.034 | 0.061 | 0.099 | 0.142 | 0.208 |
| 1.35 | 0.034 | 0.062 | 0.097 | 0.146 | 0.220 |
| 2.30 | 0.033 | 0.064 | 0.108 | 0.159 | 0.220 |
| 4.00 | 0.034 | 0.063 | 0.102 | 0.175 | 0.225 |
| 6.00 | 0.037 | 0.058 | 0.107 | 0.158 | 0.210 |
| 8.00 | 0.036 | 0.064 | 0.100 | 0.167 | 0.231 |
| 10.00 | 0.036 | 0.062 | 0.098 | 0.166 | 0.231 |
| 12.00 | 0.036 | 0.061 | 0.108 | 0.169 | 0.231 |
| 14.00 | 0.036 | 0.073 | 0.100 | 0.187 | 0.231 |
| 16.00 | 0.034 | 0.062 | 0.115 | 0.180 | 0.266 |

The mean squared displacement of Co, in Å²:

| Time (ps) | 300 K | 525 K | 750 K | 1000 K | 1225 K |
| --- | --- | --- | --- | --- | --- |
| 0.05 | 0.021 | 0.038 | 0.057 | 0.075 | 0.095 |
| 0.10 | 0.034 | 0.066 | 0.108 | 0.150 | 0.206 |
| 0.15 | 0.035 | 0.069 | 0.120 | 0.174 | 0.253 |
| 0.25 | 0.035 | 0.070 | 0.123 | 0.183 | 0.275 |
| 0.45 | 0.031 | 0.063 | 0.113 | 0.165 | 0.244 |
| 0.75 | 0.030 | 0.059 | 0.096 | 0.140 | 0.218 |
| 1.35 | 0.030 | 0.059 | 0.099 | 0.144 | 0.232 |
| 2.30 | 0.029 | 0.063 | 0.109 | 0.155 | 0.240 |
| 4.00 | 0.030 | 0.066 | 0.105 | 0.155 | 0.249 |
| 6.00 | 0.031 | 0.060 | 0.109 | 0.163 | 0.238 |
| 8.00 | 0.032 | 0.067 | 0.106 | 0.162 | 0.237 |
| 10.00 | 0.032 | 0.064 | 0.102 | 0.174 | 0.254 |
| 12.00 | 0.033 | 0.067 | 0.104 | 0.166 | 0.238 |
| 14.00 | 0.034 | 0.067 | 0.097 | 0.177 | 0.235 |
| 16.00 | 0.033 | 0.073 | 0.102 | 0.177 | 0.255 |

The mean squared displacement of Cu, in Å²:

| Time (ps) | 300 K | 525 K | 750 K | 1000 K | 1225 K |
| --- | --- | --- | --- | --- | --- |
| 0.05 | 0.020 | 0.036 | 0.053 | 0.069 | 0.089 |
| 0.10 | 0.040 | 0.075 | 0.117 | 0.159 | 0.214 |
| 0.15 | 0.045 | 0.089 | 0.145 | 0.203 | 0.290 |
| 0.25 | 0.045 | 0.093 | 0.150 | 0.223 | 0.338 |
| 0.45 | 0.039 | 0.076 | 0.127 | 0.180 | 0.275 |
| 0.75 | 0.038 | 0.073 | 0.113 | 0.167 | 0.260 |
| 1.35 | 0.038 | 0.074 | 0.116 | 0.173 | 0.275 |
| 2.30 | 0.037 | 0.082 | 0.134 | 0.191 | 0.293 |
| 4.00 | 0.038 | 0.084 | 0.130 | 0.186 | 0.310 |
| 6.00 | 0.037 | 0.081 | 0.131 | 0.191 | 0.282 |
| 8.00 | 0.038 | 0.087 | 0.135 | 0.186 | 0.306 |
| 10.00 | 0.040 | 0.093 | 0.135 | 0.196 | 0.295 |
| 12.00 | 0.040 | 0.090 | 0.137 | 0.196 | 0.267 |
| 14.00 | 0.042 | 0.095 | 0.121 | 0.204 | 0.302 |
| 16.00 | 0.037 | 0.100 | 0.145 | 0.213 | 0.330 |

The mean squared displacement of Zn, in Å²:

| Time (ps) | 300 K | 525 K | 750 K | 1000 K | 1225 K |
| --- | --- | --- | --- | --- | --- |
| 0.05 | 0.021 | 0.037 | 0.056 | 0.073 | 0.089 |
| 0.10 | 0.041 | 0.079 | 0.131 | 0.175 | 0.220 |
| 0.15 | 0.045 | 0.092 | 0.165 | 0.229 | 0.298 |
| 0.25 | 0.046 | 0.098 | 0.176 | 0.253 | 0.342 |
| 0.45 | 0.042 | 0.081 | 0.146 | 0.205 | 0.285 |
| 0.75 | 0.037 | 0.076 | 0.128 | 0.184 | 0.267 |
| 1.35 | 0.038 | 0.078 | 0.129 | 0.187 | 0.279 |
| 2.30 | 0.039 | 0.083 | 0.146 | 0.208 | 0.288 |
| 4.00 | 0.041 | 0.082 | 0.143 | 0.213 | 0.292 |
| 6.00 | 0.039 | 0.083 | 0.140 | 0.208 | 0.298 |
| 8.00 | 0.040 | 0.083 | 0.146 | 0.210 | 0.286 |
| 10.00 | 0.040 | 0.088 | 0.132 | 0.199 | 0.299 |
| 12.00 | 0.039 | 0.088 | 0.148 | 0.226 | 0.300 |
| 14.00 | 0.044 | 0.084 | 0.155 | 0.219 | 0.304 |
| 16.00 | 0.040 | 0.082 | 0.147 | 0.217 | 0.282 |

The mean squared displacement of Pt, in Å²:

| Time (ps) | 300 K | 525 K | 750 K | 1000 K | 1225 K |
| --- | --- | --- | --- | --- | --- |
| 0.05 | 0.008 | 0.015 | 0.021 | 0.027 | 0.034 |
| 0.10 | 0.023 | 0.044 | 0.063 | 0.084 | 0.104 |
| 0.15 | 0.035 | 0.071 | 0.105 | 0.142 | 0.179 |
| 0.25 | 0.044 | 0.097 | 0.154 | 0.214 | 0.281 |
| 0.45 | 0.028 | 0.061 | 0.108 | 0.158 | 0.239 |
| 0.75 | 0.028 | 0.060 | 0.084 | 0.137 | 0.191 |
| 1.35 | 0.028 | 0.059 | 0.085 | 0.146 | 0.214 |
| 2.30 | 0.030 | 0.068 | 0.115 | 0.176 | 0.222 |
| 4.00 | 0.032 | 0.064 | 0.109 | 0.183 | 0.233 |
| 6.00 | 0.031 | 0.065 | 0.114 | 0.200 | 0.240 |
| 8.00 | 0.032 | 0.070 | 0.121 | 0.223 | 0.234 |
| 10.00 | 0.031 | 0.070 | 0.124 | 0.210 | 0.251 |
| 12.00 | 0.030 | 0.066 | 0.139 | 0.216 | 0.251 |
| 14.00 | 0.031 | 0.062 | 0.138 | 0.194 | 0.236 |
| 16.00 | 0.029 | 0.068 | 0.138 | 0.208 | 0.255 |

U is the variance of an atom's position along one direction, for the atoms that kept to one site, with their mean position over each picosecond within 1 Å of it, and B = 8π²U is the thermal factor that diffraction would measure. Their errors are from the scatter among copies of one site, and from how far the run was off its temperature, and are doubled, since the copies don't move independently. The counts and the furthest move compare an atom's mean position in the last picosecond with that in the first, so they leave out vibration and fast turning. D is a sixth of the slope of the mean squared displacement, between a tenth and four tenths of the run. It is resolved if it's over three times its error, from resampling the atoms, and ten atoms went beyond 2 Å, or if it's over twice its error and five went beyond 6 Å. The element then diffuses if two went beyond 6 Å, and otherwise D is an upper limit. Short of that, it changes place if any atom went beyond 2 Å, and strays if over a quarter of its atoms didn't keep to one site. Otherwise it vibrates, off its site if half its atoms ended over 0.5 Å from any.

| T (K) | Element | Atoms | Kept one site | Median from a site (Å) | U (Å²) | B (Å²) | Over 2 Å | Over 6 Å | Furthest (Å) | D (cm²/s) | Verdict |
| --- | --- | --- | --- | --- | --- | --- | --- | --- | --- | --- | --- |
| 300 | F | 192 | 192 | 0.11 | 0.0199 ± 0.0005 | 1.57 ± 0.04 | 0 | 0 | 0.5 | not resolved | vibrates |
| 300 | K | 64 | 64 | 0.09 | 0.0152 ± 0.0004 | 1.20 ± 0.03 | 0 | 0 | 0.2 | not resolved | vibrates |
| 300 | Mn | 8 | 8 | 0.05 | 0.0056 ± 0.0003 | 0.45 ± 0.02 | 0 | 0 | 0.1 | not resolved | vibrates |
| 300 | Co | 16 | 16 | 0.05 | 0.0051 ± 0.0002 | 0.40 ± 0.01 | 0 | 0 | 0.1 | not resolved | vibrates |
| 300 | Cu | 16 | 16 | 0.13 | 0.0065 ± 0.0003 | 0.52 ± 0.03 | 0 | 0 | 0.2 | not resolved | vibrates |
| 300 | Zn | 16 | 16 | 0.05 | 0.0066 ± 0.0003 | 0.52 ± 0.02 | 0 | 0 | 0.1 | not resolved | vibrates |
| 300 | Pt | 8 | 8 | 0.01 | 0.0050 ± 0.0008 | 0.40 ± 0.06 | 0 | 0 | 0.1 | not resolved | vibrates |
| 525 | F | 192 | 192 | 0.16 | 0.0372 ± 0.0011 | 2.94 ± 0.08 | 0 | 0 | 0.7 | not resolved | vibrates |
| 525 | K | 64 | 64 | 0.11 | 0.0292 ± 0.0006 | 2.31 ± 0.05 | 0 | 0 | 0.3 | not resolved | vibrates |
| 525 | Mn | 8 | 8 | 0.10 | 0.0114 ± 0.0005 | 0.90 ± 0.04 | 0 | 0 | 0.2 | not resolved | vibrates |
| 525 | Co | 16 | 16 | 0.05 | 0.0109 ± 0.0006 | 0.86 ± 0.05 | 0 | 0 | 0.2 | not resolved | vibrates |
| 525 | Cu | 16 | 16 | 0.09 | 0.0156 ± 0.0010 | 1.23 ± 0.08 | 0 | 0 | 0.2 | not resolved | vibrates |
| 525 | Zn | 16 | 16 | 0.08 | 0.0144 ± 0.0014 | 1.14 ± 0.11 | 0 | 0 | 0.3 | not resolved | vibrates |
| 525 | Pt | 8 | 8 | 0.08 | 0.0111 ± 0.0006 | 0.88 ± 0.05 | 0 | 0 | 0.1 | not resolved | vibrates |
| 750 | F | 192 | 192 | 0.15 | 0.0480 ± 0.0015 | 3.79 ± 0.12 | 0 | 0 | 0.7 | not resolved | vibrates |
| 750 | K | 64 | 64 | 0.11 | 0.0429 ± 0.0012 | 3.38 ± 0.10 | 0 | 0 | 0.3 | not resolved | vibrates |
| 750 | Mn | 8 | 8 | 0.07 | 0.0176 ± 0.0007 | 1.39 ± 0.06 | 0 | 0 | 0.1 | not resolved | vibrates |
| 750 | Co | 16 | 16 | 0.07 | 0.0179 ± 0.0007 | 1.41 ± 0.05 | 0 | 0 | 0.1 | not resolved | vibrates |
| 750 | Cu | 16 | 16 | 0.11 | 0.0218 ± 0.0015 | 1.72 ± 0.12 | 0 | 0 | 0.2 | not resolved | vibrates |
| 750 | Zn | 16 | 16 | 0.08 | 0.0237 ± 0.0018 | 1.87 ± 0.14 | 0 | 0 | 0.2 | not resolved | vibrates |
| 750 | Pt | 8 | 8 | 0.05 | 0.0222 ± 0.0117 | 1.75 ± 0.92 | 0 | 0 | 0.8 | not resolved | vibrates |
| 1000 | F | 192 | 192 | 0.18 | 0.0680 ± 0.0047 | 5.37 ± 0.37 | 0 | 0 | 1.0 | not resolved | vibrates |
| 1000 | K | 64 | 64 | 0.14 | 0.0586 ± 0.0039 | 4.63 ± 0.31 | 0 | 0 | 0.3 | not resolved | vibrates |
| 1000 | Mn | 8 | 8 | 0.11 | 0.0268 ± 0.0020 | 2.11 ± 0.16 | 0 | 0 | 0.1 | not resolved | vibrates |
| 1000 | Co | 16 | 16 | 0.09 | 0.0271 ± 0.0021 | 2.14 ± 0.16 | 0 | 0 | 0.2 | not resolved | vibrates |
| 1000 | Cu | 16 | 16 | 0.13 | 0.0330 ± 0.0029 | 2.60 ± 0.23 | 0 | 0 | 0.3 | not resolved | vibrates |
| 1000 | Zn | 16 | 16 | 0.12 | 0.0352 ± 0.0031 | 2.78 ± 0.24 | 0 | 0 | 0.3 | not resolved | vibrates |
| 1000 | Pt | 8 | 8 | 0.09 | 0.0341 ± 0.0153 | 2.69 ± 1.21 | 0 | 0 | 0.7 | not resolved | vibrates |
| 1225 | F | 192 | 192 | 0.18 | 0.0918 ± 0.0040 | 7.25 ± 0.32 | 0 | 0 | 0.9 | not resolved | vibrates |
| 1225 | K | 64 | 64 | 0.15 | 0.0789 ± 0.0034 | 6.23 ± 0.27 | 0 | 0 | 0.6 | not resolved | vibrates |
| 1225 | Mn | 8 | 8 | 0.08 | 0.0385 ± 0.0019 | 3.04 ± 0.15 | 0 | 0 | 0.2 | not resolved | vibrates |
| 1225 | Co | 16 | 16 | 0.10 | 0.0409 ± 0.0020 | 3.23 ± 0.16 | 0 | 0 | 0.3 | not resolved | vibrates |
| 1225 | Cu | 16 | 16 | 0.11 | 0.0501 ± 0.0036 | 3.96 ± 0.28 | 0 | 0 | 0.4 | not resolved | vibrates |
| 1225 | Zn | 16 | 16 | 0.15 | 0.0492 ± 0.0026 | 3.89 ± 0.21 | 0 | 0 | 0.3 | not resolved | vibrates |
| 1225 | Pt | 8 | 8 | 0.09 | 0.0424 ± 0.0086 | 3.35 ± 0.68 | 0 | 0 | 1.0 | not resolved | vibrates |

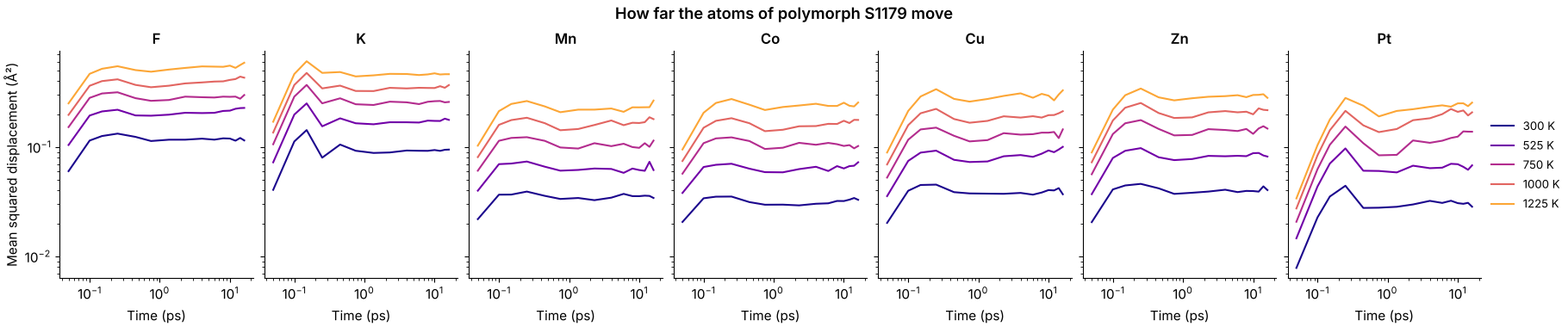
Each element's mean squared displacement against time in polymorph S1179, with no defects put in. A level line is bounded motion, such as vibration or a group's turning, and one that keeps rising is hopping, diffusion or the sliding of layers or chains.

### Radial distributions

g(r) is the density of one element's atoms at a distance r from another's, over their mean density. It was gathered in the mean cell in steps of 0.05 Å, and is printed in steps of 0.1 Å from the first that isn't empty.

At 300 K:

| r (Å) | F–F | F–K | F–Mn | F–Co | F–Cu | F–Zn | F–Pt | K–K | K–Mn | K–Co | K–Cu | K–Zn | K–Pt | Mn–Mn | Mn–Co | Mn–Cu | Mn–Zn | Mn–Pt | Co–Co | Co–Cu | Co–Zn | Co–Pt | Cu–Cu | Cu–Zn | Cu–Pt | Zn–Zn | Zn–Pt | Pt–Pt |
| --- | --- | --- | --- | --- | --- | --- | --- | --- | --- | --- | --- | --- | --- | --- | --- | --- | --- | --- | --- | --- | --- | --- | --- | --- | --- | --- | --- | --- |
| 1.75 | 0 | 0 | 0 | 0 | 1.08 | 0.01 | 0 | 0 | 0 | 0 | 0 | 0 | 0 | 0 | 0 | 0 | 0 | 0 | 0 | 0 | 0 | 0 | 0 | 0 | 0 | 0 | 0 | 0 |
| 1.85 | 0 | 0 | 0.01 | 0.30 | 6.33 | 1.08 | 0.05 | 0 | 0 | 0 | 0 | 0 | 0 | 0 | 0 | 0 | 0 | 0 | 0 | 0 | 0 | 0 | 0 | 0 | 0 | 0 | 0 | 0 |
| 1.95 | 0 | 0 | 1.71 | 7.17 | 6.82 | 8.66 | 4.24 | 0 | 0 | 0 | 0 | 0 | 0 | 0 | 0 | 0 | 0 | 0 | 0 | 0 | 0 | 0 | 0 | 0 | 0 | 0 | 0 | 0 |
| 2.05 | 0 | 0 | 10.87 | 13.22 | 5.59 | 11.08 | 5.83 | 0 | 0 | 0 | 0 | 0 | 0 | 0 | 0 | 0 | 0 | 0 | 0 | 0 | 0 | 0 | 0 | 0 | 0 | 0 | 0 | 0 |
| 2.15 | 0 | 0 | 9.55 | 4.92 | 4.07 | 4.26 | 6.89 | 0 | 0 | 0 | 0 | 0 | 0 | 0 | 0 | 0 | 0 | 0 | 0 | 0 | 0 | 0 | 0 | 0 | 0 | 0 | 0 | 0 |
| 2.25 | 0 | 0 | 2.51 | 0.75 | 2.21 | 1.14 | 3.40 | 0 | 0 | 0 | 0 | 0 | 0 | 0 | 0 | 0 | 0 | 0 | 0 | 0 | 0 | 0 | 0 | 0 | 0 | 0 | 0 | 0 |
| 2.35 | 0 | 0.02 | 0.28 | 0.05 | 0.84 | 0.29 | 0.46 | 0 | 0 | 0 | 0 | 0 | 0 | 0 | 0 | 0 | 0 | 0 | 0 | 0 | 0 | 0 | 0 | 0 | 0 | 0 | 0 | 0 |
| 2.45 | 0.02 | 0.23 | 0.01 | 0.01 | 0.21 | 0.06 | 0.60 | 0 | 0 | 0 | 0 | 0 | 0 | 0 | 0 | 0 | 0 | 0 | 0 | 0 | 0 | 0 | 0 | 0 | 0 | 0 | 0 | 0 |
| 2.55 | 0.25 | 1.13 | 0 | 0 | 0.04 | 0.01 | 1.36 | 0 | 0 | 0 | 0 | 0 | 0 | 0 | 0 | 0 | 0 | 0 | 0 | 0 | 0 | 0 | 0 | 0 | 0 | 0 | 0 | 0 |
| 2.65 | 1.13 | 3.01 | 0 | 0 | 0 | 0.01 | 0.69 | 0 | 0 | 0 | 0 | 0 | 0 | 0 | 0 | 0 | 0 | 0 | 0 | 0 | 0 | 0 | 0 | 0 | 0 | 0 | 0 | 0 |
| 2.75 | 2.96 | 4.54 | 0 | 0 | 0 | 0 | 0.13 | 0 | 0 | 0 | 0 | 0 | 0 | 0 | 0 | 0 | 0 | 0 | 0 | 0 | 0 | 0 | 0 | 0 | 0 | 0 | 0 | 0 |
| 2.85 | 4.47 | 5.27 | 0 | 0 | 0 | 0 | 0.01 | 0 | 0 | 0 | 0 | 0 | 0 | 0 | 0 | 0 | 0 | 0 | 0 | 0 | 0 | 0 | 0 | 0 | 0 | 0 | 0 | 0 |
| 2.95 | 4.10 | 4.76 | 0 | 0 | 0 | 0 | 0 | 0 | 0 | 0 | 0 | 0 | 0 | 0 | 0 | 0 | 0 | 0 | 0 | 0 | 0 | 0 | 0 | 0 | 0 | 0 | 0 | 0 |
| 3.05 | 2.54 | 3.42 | 0 | 0 | 0 | 0 | 0 | 0 | 0 | 0 | 0 | 0 | 0 | 0 | 0 | 0 | 0 | 0 | 0 | 0 | 0 | 0 | 0 | 0 | 0 | 0 | 0 | 0 |
| 3.15 | 1.13 | 2.07 | 0 | 0 | 0 | 0 | 0 | 0 | 0.03 | 0.03 | 0.12 | 0.14 | 0.03 | 0 | 0 | 0 | 0 | 0 | 0 | 0 | 0 | 0 | 0 | 0 | 0 | 0 | 0 | 0 |
| 3.25 | 0.46 | 1.10 | 0 | 0 | 0 | 0 | 0 | 0 | 0.40 | 0.50 | 1.07 | 0.92 | 0.40 | 0 | 0 | 0 | 0 | 0 | 0 | 0 | 0 | 0 | 0 | 0 | 0 | 0 | 0 | 0 |
| 3.35 | 0.20 | 0.51 | 0 | 0 | 0 | 0 | 0 | 0 | 2.18 | 2.81 | 4.10 | 4.34 | 2.33 | 0 | 0 | 0 | 0 | 0 | 0 | 0 | 0 | 0 | 0 | 0 | 0 | 0 | 0 | 0 |
| 3.45 | 0.13 | 0.17 | 0 | 0 | 0 | 0 | 0 | 0 | 7.00 | 6.59 | 8.42 | 8.75 | 6.62 | 0 | 0 | 0 | 0 | 0 | 0 | 0 | 0 | 0 | 0 | 0 | 0 | 0 | 0 | 0 |
| 3.55 | 0.13 | 0.06 | 0 | 0 | 0 | 0 | 0 | 0.04 | 10.66 | 9.81 | 9.92 | 10.35 | 9.86 | 0 | 0 | 0 | 0 | 0 | 0 | 0 | 0 | 0 | 0 | 0 | 0 | 0 | 0 | 0 |
| 3.65 | 0.24 | 0.02 | 0 | 0 | 0 | 0 | 0 | 0.21 | 8.79 | 8.29 | 7.23 | 6.91 | 9.92 | 0 | 0 | 0 | 0 | 0 | 0 | 0 | 0 | 0 | 0.04 | 0 | 0 | 0 | 0 | 0 |
| 3.75 | 0.39 | 0 | 0 | 0 | 0 | 0 | 0 | 0.63 | 4.09 | 4.36 | 3.19 | 2.97 | 4.12 | 0 | 0 | 0 | 0 | 0 | 0 | 0.08 | 0 | 0 | 0 | 0.04 | 0 | 0.04 | 0.04 | 0 |
| 3.85 | 0.58 | 0 | 0.01 | 0 | 0 | 0.01 | 0 | 1.80 | 1.24 | 1.66 | 0.96 | 0.79 | 1.17 | 0 | 0.04 | 0.48 | 0 | 0 | 0.33 | 0.67 | 0.52 | 0.15 | 0.67 | 0.65 | 1.04 | 0.74 | 0.07 | 0 |
| 3.95 | 0.89 | 0 | 0.03 | 0 | 0.02 | 0.01 | 0.01 | 3.12 | 0.16 | 0.41 | 0.20 | 0.17 | 0.08 | 0 | 1.69 | 5.76 | 0.74 | 0 | 2.96 | 2.64 | 3.48 | 1.80 | 3.43 | 3.62 | 6.75 | 3.50 | 1.13 | 0 |
| 4.05 | 1.17 | 0 | 0.09 | 0.04 | 0.10 | 0.07 | 0.08 | 4.19 | 0.03 | 0.03 | 0.03 | 0.02 | 0.01 | 0 | 8.89 | 10.12 | 5.02 | 0 | 6.37 | 2.35 | 8.37 | 9.49 | 5.10 | 7.84 | 11.34 | 5.47 | 3.13 | 0 |
| 4.15 | 1.08 | 0 | 0.23 | 0.22 | 0.31 | 0.30 | 0.33 | 3.96 | 0 | 0.01 | 0 | 0 | 0 | 0 | 16.12 | 8.06 | 5.27 | 0 | 3.23 | 1.00 | 7.88 | 10.64 | 2.87 | 7.64 | 6.45 | 3.10 | 4.51 | 0 |
| 4.25 | 0.87 | 0 | 0.67 | 0.68 | 0.80 | 0.81 | 0.89 | 2.84 | 0 | 0 | 0 | 0 | 0 | 0 | 9.25 | 2.10 | 1.85 | 0 | 0.49 | 0.12 | 4.04 | 3.45 | 1.08 | 4.16 | 4.50 | 0.59 | 3.26 | 0 |
| 4.35 | 0.61 | 0.01 | 1.71 | 1.77 | 1.82 | 2.06 | 2.03 | 1.70 | 0 | 0 | 0 | 0 | 0 | 0 | 2.20 | 0.18 | 0.18 | 0 | 0.06 | 0.03 | 1.35 | 0.50 | 0.26 | 1.66 | 5.68 | 0.09 | 0.65 | 0 |
| 4.45 | 0.42 | 0.04 | 3.38 | 3.34 | 3.34 | 3.56 | 3.64 | 0.74 | 0 | 0 | 0 | 0 | 0 | 0 | 0.22 | 0 | 0 | 0 | 0 | 0 | 0.45 | 0.08 | 0 | 0.42 | 2.58 | 0 | 0.08 | 0 |
| 4.55 | 0.43 | 0.16 | 4.98 | 4.52 | 4.44 | 4.78 | 4.24 | 0.30 | 0 | 0 | 0 | 0 | 0 | 0 | 0.03 | 0 | 0 | 0 | 0 | 0 | 0.01 | 0 | 0 | 0.05 | 0.30 | 0 | 0.03 | 0 |
| 4.65 | 0.62 | 0.49 | 4.78 | 4.47 | 4.13 | 4.34 | 3.88 | 0.11 | 0 | 0 | 0 | 0 | 0 | 0 | 0 | 0 | 0 | 0 | 0 | 0 | 0 | 0 | 0 | 0 | 0.03 | 0 | 0 | 0 |
| 4.75 | 1.00 | 1.27 | 3.14 | 3.28 | 3.04 | 2.83 | 2.87 | 0.03 | 0 | 0 | 0 | 0 | 0 | 0 | 0 | 0 | 0 | 0 | 0 | 0 | 0 | 0 | 0 | 0 | 0 | 0 | 0 | 0 |
| 4.85 | 1.53 | 2.40 | 1.45 | 1.60 | 1.66 | 1.49 | 1.58 | 0.01 | 0 | 0 | 0 | 0 | 0 | 0 | 0 | 0 | 0 | 0 | 0 | 0 | 0 | 0 | 0 | 0 | 0 | 0 | 0 | 0 |
| 4.95 | 1.91 | 3.38 | 0.45 | 0.67 | 0.79 | 0.57 | 0.83 | 0 | 0 | 0 | 0 | 0 | 0 | 0 | 0 | 0 | 0 | 0 | 0 | 0 | 0 | 0 | 0 | 0 | 0 | 0 | 0 | 0 |
| 5.05 | 2.01 | 3.64 | 0.09 | 0.21 | 0.30 | 0.18 | 0.38 | 0 | 0 | 0 | 0 | 0 | 0 | 0 | 0 | 0 | 0 | 0 | 0 | 0 | 0 | 0 | 0 | 0 | 0 | 0 | 0 | 0 |
| 5.15 | 1.75 | 2.87 | 0.02 | 0.08 | 0.12 | 0.04 | 0.15 | 0.01 | 0 | 0 | 0 | 0 | 0 | 0 | 0 | 0 | 0 | 0 | 0 | 0 | 0 | 0 | 0 | 0 | 0 | 0 | 0 | 0 |
| 5.25 | 1.28 | 1.77 | 0 | 0.02 | 0.03 | 0.02 | 0.04 | 0.06 | 0 | 0 | 0 | 0 | 0 | 0 | 0 | 0 | 0 | 0 | 0 | 0 | 0 | 0 | 0 | 0 | 0 | 0 | 0 | 0 |
| 5.35 | 0.87 | 0.84 | 0 | 0 | 0.01 | 0 | 0.01 | 0.19 | 0 | 0 | 0 | 0 | 0 | 0 | 0 | 0.02 | 0 | 0 | 0 | 0 | 0 | 0 | 0 | 0 | 0 | 0 | 0 | 0 |
| 5.45 | 0.67 | 0.36 | 0.01 | 0.01 | 0.01 | 0 | 0 | 0.69 | 0 | 0 | 0 | 0 | 0 | 0 | 0 | 0.07 | 0.06 | 0.22 | 0 | 0.09 | 0.02 | 0.22 | 0.11 | 0.05 | 0 | 0.09 | 0.13 | 0 |
| 5.55 | 0.73 | 0.14 | 0.03 | 0.03 | 0.01 | 0.01 | 0.01 | 1.61 | 0 | 0 | 0 | 0 | 0 | 0 | 0.16 | 0.91 | 0.83 | 1.90 | 0 | 0.99 | 0.46 | 1.65 | 0.32 | 0.53 | 0.13 | 0.48 | 0.96 | 0 |
| 5.65 | 1.03 | 0.06 | 0.08 | 0.09 | 0.04 | 0.05 | 0.05 | 2.92 | 0 | 0 | 0 | 0 | 0 | 0 | 1.00 | 2.94 | 4.15 | 5.67 | 0.52 | 4.85 | 2.34 | 4.12 | 1.31 | 2.57 | 0.95 | 1.49 | 4.26 | 0 |
| 5.75 | 1.24 | 0.04 | 0.30 | 0.31 | 0.19 | 0.21 | 0.36 | 3.86 | 0 | 0 | 0 | 0 | 0 | 0 | 3.26 | 5.07 | 10.11 | 11.95 | 2.20 | 9.37 | 5.68 | 4.55 | 2.56 | 5.75 | 3.13 | 2.58 | 9.90 | 0 |
| 5.85 | 1.26 | 0.05 | 0.78 | 0.79 | 0.65 | 0.74 | 0.87 | 4.07 | 0 | 0 | 0 | 0 | 0 | 0 | 4.80 | 3.47 | 10.70 | 11.42 | 4.88 | 9.15 | 6.67 | 2.56 | 2.98 | 5.47 | 4.74 | 1.69 | 10.44 | 0 |
| 5.95 | 1.05 | 0.11 | 1.50 | 1.60 | 1.71 | 1.61 | 1.72 | 3.15 | 0 | 0 | 0 | 0 | 0 | 0 | 3.26 | 0.78 | 5.36 | 6.14 | 4.17 | 5.38 | 3.33 | 0.41 | 2.72 | 3.56 | 2.80 | 0.33 | 5.48 | 0 |

At 525 K:

| r (Å) | F–F | F–K | F–Mn | F–Co | F–Cu | F–Zn | F–Pt | K–K | K–Mn | K–Co | K–Cu | K–Zn | K–Pt | Mn–Mn | Mn–Co | Mn–Cu | Mn–Zn | Mn–Pt | Co–Co | Co–Cu | Co–Zn | Co–Pt | Cu–Cu | Cu–Zn | Cu–Pt | Zn–Zn | Zn–Pt | Pt–Pt |
| --- | --- | --- | --- | --- | --- | --- | --- | --- | --- | --- | --- | --- | --- | --- | --- | --- | --- | --- | --- | --- | --- | --- | --- | --- | --- | --- | --- | --- |
| 1.65 | 0 | 0 | 0 | 0 | 0.05 | 0 | 0 | 0 | 0 | 0 | 0 | 0 | 0 | 0 | 0 | 0 | 0 | 0 | 0 | 0 | 0 | 0 | 0 | 0 | 0 | 0 | 0 | 0 |
| 1.75 | 0 | 0 | 0 | 0.02 | 1.85 | 0.37 | 0 | 0 | 0 | 0 | 0 | 0 | 0 | 0 | 0 | 0 | 0 | 0 | 0 | 0 | 0 | 0 | 0 | 0 | 0 | 0 | 0 | 0 |
| 1.85 | 0 | 0 | 0.16 | 1.13 | 6.26 | 3.10 | 0.33 | 0 | 0 | 0 | 0 | 0 | 0 | 0 | 0 | 0 | 0 | 0 | 0 | 0 | 0 | 0 | 0 | 0 | 0 | 0 | 0 | 0 |
| 1.95 | 0 | 0 | 2.61 | 6.98 | 6.64 | 7.23 | 7.79 | 0 | 0 | 0 | 0 | 0 | 0 | 0 | 0 | 0 | 0 | 0 | 0 | 0 | 0 | 0 | 0 | 0 | 0 | 0 | 0 | 0 |
| 2.05 | 0 | 0 | 8.60 | 9.77 | 4.45 | 7.80 | 7.94 | 0 | 0 | 0 | 0 | 0 | 0 | 0 | 0 | 0 | 0 | 0 | 0 | 0 | 0 | 0 | 0 | 0 | 0 | 0 | 0 | 0 |
| 2.15 | 0 | 0 | 8.54 | 6.04 | 3.54 | 4.55 | 2.09 | 0 | 0 | 0 | 0 | 0 | 0 | 0 | 0 | 0 | 0 | 0 | 0 | 0 | 0 | 0 | 0 | 0 | 0 | 0 | 0 | 0 |
| 2.25 | 0 | 0.02 | 3.83 | 1.95 | 2.34 | 2.06 | 0.76 | 0 | 0 | 0 | 0 | 0 | 0 | 0 | 0 | 0 | 0 | 0 | 0 | 0 | 0 | 0 | 0 | 0 | 0 | 0 | 0 | 0 |
| 2.35 | 0.02 | 0.13 | 1.04 | 0.46 | 1.19 | 0.82 | 0.51 | 0 | 0 | 0 | 0 | 0 | 0 | 0 | 0 | 0 | 0 | 0 | 0 | 0 | 0 | 0 | 0 | 0 | 0 | 0 | 0 | 0 |
| 2.45 | 0.12 | 0.71 | 0.17 | 0.05 | 0.63 | 0.31 | 1.09 | 0 | 0 | 0 | 0 | 0 | 0 | 0 | 0 | 0 | 0 | 0 | 0 | 0 | 0 | 0 | 0 | 0 | 0 | 0 | 0 | 0 |
| 2.55 | 0.58 | 1.91 | 0.01 | 0.01 | 0.25 | 0.17 | 1.68 | 0 | 0 | 0 | 0 | 0 | 0 | 0 | 0 | 0 | 0 | 0 | 0 | 0 | 0 | 0 | 0 | 0 | 0 | 0 | 0 | 0 |
| 2.65 | 1.51 | 3.17 | 0.01 | 0 | 0.08 | 0.11 | 1.34 | 0 | 0 | 0 | 0 | 0 | 0 | 0 | 0 | 0 | 0 | 0 | 0 | 0 | 0 | 0 | 0 | 0 | 0 | 0 | 0 | 0 |
| 2.75 | 2.70 | 4.06 | 0 | 0 | 0.02 | 0.04 | 0.47 | 0 | 0 | 0 | 0 | 0 | 0 | 0 | 0 | 0 | 0 | 0 | 0 | 0 | 0 | 0 | 0 | 0 | 0 | 0 | 0 | 0 |
| 2.85 | 3.50 | 4.20 | 0 | 0 | 0.01 | 0.03 | 0.16 | 0 | 0 | 0 | 0 | 0 | 0 | 0 | 0 | 0 | 0 | 0 | 0 | 0 | 0 | 0 | 0 | 0 | 0 | 0 | 0 | 0 |
| 2.95 | 3.37 | 3.74 | 0 | 0 | 0 | 0.01 | 0.02 | 0 | 0 | 0 | 0.04 | 0.01 | 0.02 | 0 | 0 | 0 | 0 | 0 | 0 | 0 | 0 | 0 | 0 | 0 | 0 | 0 | 0 | 0 |
| 3.05 | 2.56 | 3.05 | 0 | 0 | 0 | 0.01 | 0 | 0 | 0.03 | 0.04 | 0.11 | 0.06 | 0.08 | 0 | 0 | 0 | 0 | 0 | 0 | 0 | 0 | 0 | 0 | 0 | 0 | 0 | 0 | 0 |
| 3.15 | 1.53 | 2.22 | 0 | 0 | 0 | 0 | 0 | 0 | 0.22 | 0.33 | 0.36 | 0.44 | 0.48 | 0 | 0 | 0 | 0 | 0 | 0 | 0 | 0 | 0 | 0 | 0 | 0 | 0 | 0 | 0 |
| 3.25 | 0.80 | 1.53 | 0 | 0 | 0 | 0 | 0 | 0 | 0.90 | 1.42 | 1.58 | 1.74 | 1.75 | 0 | 0 | 0 | 0 | 0 | 0 | 0 | 0 | 0 | 0 | 0 | 0 | 0 | 0 | 0 |
| 3.35 | 0.44 | 0.87 | 0 | 0 | 0 | 0 | 0 | 0.01 | 3.29 | 3.84 | 4.16 | 4.25 | 3.60 | 0 | 0 | 0 | 0 | 0 | 0 | 0 | 0 | 0 | 0 | 0 | 0 | 0 | 0 | 0 |
| 3.45 | 0.27 | 0.49 | 0 | 0 | 0.01 | 0.01 | 0 | 0.07 | 6.07 | 6.37 | 6.39 | 6.57 | 6.31 | 0 | 0 | 0 | 0 | 0 | 0 | 0 | 0 | 0 | 0 | 0 | 0 | 0 | 0 | 0 |
| 3.55 | 0.27 | 0.24 | 0 | 0 | 0.01 | 0.01 | 0 | 0.16 | 7.86 | 7.68 | 7.70 | 7.82 | 7.79 | 0 | 0 | 0 | 0 | 0 | 0 | 0 | 0 | 0 | 0 | 0 | 0 | 0 | 0 | 0 |
| 3.65 | 0.33 | 0.11 | 0 | 0.01 | 0.01 | 0.01 | 0 | 0.51 | 7.60 | 7.12 | 6.66 | 6.54 | 6.87 | 0 | 0 | 0 | 0 | 0 | 0 | 0 | 0 | 0 | 0.21 | 0.04 | 0 | 0 | 0 | 0 |
| 3.75 | 0.44 | 0.04 | 0 | 0.01 | 0.02 | 0.03 | 0.02 | 0.99 | 5.00 | 4.61 | 4.54 | 4.13 | 4.75 | 0 | 0.04 | 0.24 | 0 | 0 | 0 | 0.12 | 0.24 | 0.12 | 1.39 | 0.85 | 0.08 | 0.08 | 0.16 | 0 |
| 3.85 | 0.58 | 0.02 | 0.03 | 0.03 | 0.05 | 0.06 | 0.03 | 1.89 | 2.40 | 2.37 | 2.23 | 2.29 | 2.22 | 0 | 0.23 | 1.32 | 0.30 | 0 | 0.41 | 1.02 | 0.81 | 0.71 | 2.65 | 2.81 | 0.79 | 1.47 | 0.19 | 0 |
| 3.95 | 0.81 | 0.01 | 0.07 | 0.06 | 0.10 | 0.11 | 0.10 | 2.71 | 0.93 | 0.96 | 0.94 | 0.97 | 0.89 | 0 | 2.18 | 5.61 | 1.83 | 0 | 1.86 | 1.85 | 3.34 | 4.16 | 2.59 | 4.60 | 3.01 | 3.29 | 1.51 | 0 |
| 4.05 | 0.93 | 0 | 0.20 | 0.16 | 0.24 | 0.26 | 0.22 | 3.18 | 0.35 | 0.23 | 0.32 | 0.31 | 0.31 | 0 | 7.57 | 7.91 | 4.20 | 0 | 3.28 | 2.19 | 6.68 | 7.60 | 2.32 | 5.80 | 6.70 | 3.84 | 2.15 | 0 |
| 4.15 | 0.93 | 0.01 | 0.38 | 0.35 | 0.58 | 0.58 | 0.57 | 3.16 | 0.07 | 0.06 | 0.08 | 0.09 | 0.04 | 0 | 12.80 | 6.44 | 4.14 | 0 | 3.97 | 1.21 | 7.17 | 7.34 | 1.53 | 5.17 | 8.57 | 3.07 | 2.60 | 0 |
| 4.25 | 0.85 | 0.02 | 1.01 | 0.90 | 1.16 | 1.18 | 1.16 | 2.68 | 0 | 0.02 | 0.02 | 0.02 | 0.02 | 0 | 10.08 | 3.32 | 2.18 | 0 | 2.36 | 0.45 | 4.56 | 4.36 | 1.68 | 3.43 | 8.08 | 1.37 | 1.84 | 0 |
| 4.35 | 0.66 | 0.05 | 1.82 | 1.67 | 1.96 | 2.01 | 2.03 | 2.03 | 0 | 0 | 0 | 0 | 0 | 0 | 4.35 | 1.37 | 0.54 | 0 | 0.98 | 0.06 | 2.37 | 1.34 | 0.80 | 1.95 | 6.36 | 0.36 | 1.90 | 0 |
| 4.45 | 0.59 | 0.15 | 3.13 | 2.67 | 2.77 | 2.96 | 3.19 | 1.28 | 0 | 0 | 0 | 0 | 0 | 0 | 1.22 | 0.37 | 0.09 | 0 | 0.26 | 0.03 | 0.78 | 0.57 | 0.37 | 1.14 | 3.27 | 0.14 | 1.42 | 0 |
| 4.55 | 0.64 | 0.34 | 3.79 | 3.66 | 3.47 | 3.64 | 3.39 | 0.64 | 0 | 0 | 0 | 0 | 0 | 0 | 0.11 | 0.25 | 0 | 0 | 0 | 0 | 0.23 | 0.22 | 0.22 | 0.49 | 0.90 | 0 | 0.76 | 0 |
| 4.65 | 0.79 | 0.71 | 3.99 | 3.82 | 3.33 | 3.52 | 3.25 | 0.30 | 0 | 0 | 0 | 0 | 0 | 0 | 0 | 0 | 0 | 0 | 0 | 0 | 0.04 | 0.05 | 0.03 | 0.23 | 0.29 | 0 | 0.13 | 0 |
| 4.75 | 1.04 | 1.35 | 3.13 | 3.24 | 2.82 | 2.88 | 2.76 | 0.12 | 0 | 0 | 0 | 0 | 0 | 0 | 0 | 0 | 0 | 0 | 0.03 | 0 | 0.01 | 0 | 0 | 0.09 | 0.03 | 0 | 0 | 0 |
| 4.85 | 1.35 | 2.10 | 2.02 | 2.14 | 1.94 | 1.93 | 1.94 | 0.05 | 0 | 0 | 0 | 0 | 0 | 0 | 0 | 0 | 0 | 0 | 0 | 0 | 0 | 0 | 0 | 0.01 | 0 | 0 | 0 | 0 |
| 4.95 | 1.56 | 2.70 | 1.02 | 1.18 | 1.27 | 1.04 | 1.25 | 0.01 | 0 | 0 | 0 | 0 | 0 | 0 | 0 | 0 | 0 | 0 | 0 | 0 | 0 | 0 | 0 | 0.01 | 0 | 0 | 0 | 0 |
| 5.05 | 1.64 | 2.92 | 0.38 | 0.62 | 0.68 | 0.53 | 0.66 | 0.02 | 0 | 0 | 0 | 0 | 0 | 0 | 0 | 0 | 0 | 0 | 0 | 0 | 0 | 0 | 0 | 0 | 0 | 0 | 0 | 0 |
| 5.15 | 1.55 | 2.58 | 0.14 | 0.25 | 0.33 | 0.26 | 0.31 | 0.06 | 0 | 0 | 0 | 0 | 0 | 0 | 0 | 0 | 0 | 0 | 0 | 0 | 0 | 0 | 0 | 0 | 0.02 | 0 | 0 | 0 |
| 5.25 | 1.34 | 1.96 | 0.04 | 0.13 | 0.17 | 0.12 | 0.18 | 0.19 | 0 | 0 | 0 | 0 | 0 | 0 | 0 | 0 | 0.02 | 0 | 0 | 0.01 | 0 | 0 | 0.02 | 0.01 | 0.12 | 0 | 0.10 | 0 |
| 5.35 | 1.11 | 1.26 | 0.03 | 0.06 | 0.08 | 0.05 | 0.06 | 0.45 | 0 | 0 | 0 | 0 | 0 | 0 | 0.02 | 0.08 | 0.23 | 0.04 | 0 | 0.08 | 0.08 | 0.10 | 0.02 | 0.09 | 0.10 | 0.08 | 0.21 | 0 |
| 5.45 | 0.97 | 0.69 | 0.03 | 0.05 | 0.06 | 0.03 | 0.02 | 0.96 | 0 | 0 | 0 | 0 | 0 | 0 | 0.06 | 0.28 | 0.72 | 0.30 | 0.06 | 0.36 | 0.15 | 0.34 | 0.13 | 0.40 | 0.62 | 0.15 | 0.77 | 0 |
| 5.55 | 0.93 | 0.39 | 0.08 | 0.11 | 0.08 | 0.07 | 0.06 | 1.66 | 0 | 0 | 0 | 0 | 0 | 0 | 0.27 | 1.31 | 1.92 | 1.71 | 0.18 | 1.52 | 0.84 | 1.29 | 0.35 | 1.12 | 1.31 | 0.87 | 2.65 | 0 |
| 5.65 | 1.00 | 0.21 | 0.18 | 0.24 | 0.21 | 0.18 | 0.18 | 2.33 | 0 | 0 | 0 | 0 | 0 | 0 | 1.05 | 2.37 | 4.19 | 4.56 | 1.09 | 4.20 | 1.95 | 2.49 | 0.93 | 2.39 | 2.30 | 1.42 | 4.30 | 0 |
| 5.75 | 1.08 | 0.13 | 0.40 | 0.47 | 0.45 | 0.42 | 0.46 | 3.15 | 0 | 0 | 0 | 0 | 0 | 0 | 2.88 | 3.80 | 6.98 | 9.24 | 2.44 | 6.87 | 3.72 | 3.43 | 1.61 | 3.93 | 2.43 | 1.97 | 7.03 | 0 |
| 5.85 | 1.12 | 0.14 | 0.85 | 0.93 | 0.85 | 0.88 | 0.86 | 3.18 | 0 | 0 | 0 | 0 | 0 | 0 | 3.36 | 3.48 | 7.07 | 9.94 | 3.80 | 7.88 | 4.90 | 3.00 | 2.31 | 4.28 | 2.45 | 1.38 | 7.66 | 0 |
| 5.95 | 1.03 | 0.23 | 1.40 | 1.51 | 1.54 | 1.49 | 1.58 | 2.86 | 0 | 0 | 0 | 0 | 0 | 0 | 3.30 | 1.61 | 6.31 | 7.78 | 2.97 | 6.16 | 3.92 | 1.89 | 2.68 | 3.33 | 1.78 | 0.76 | 5.41 | 0 |

At 750 K:

| r (Å) | F–F | F–K | F–Mn | F–Co | F–Cu | F–Zn | F–Pt | K–K | K–Mn | K–Co | K–Cu | K–Zn | K–Pt | Mn–Mn | Mn–Co | Mn–Cu | Mn–Zn | Mn–Pt | Co–Co | Co–Cu | Co–Zn | Co–Pt | Cu–Cu | Cu–Zn | Cu–Pt | Zn–Zn | Zn–Pt | Pt–Pt |
| --- | --- | --- | --- | --- | --- | --- | --- | --- | --- | --- | --- | --- | --- | --- | --- | --- | --- | --- | --- | --- | --- | --- | --- | --- | --- | --- | --- | --- |
| 1.65 | 0 | 0 | 0 | 0 | 0.07 | 0.02 | 0 | 0 | 0 | 0 | 0 | 0 | 0 | 0 | 0 | 0 | 0 | 0 | 0 | 0 | 0 | 0 | 0 | 0 | 0 | 0 | 0 | 0 |
| 1.75 | 0 | 0 | 0 | 0.14 | 2.08 | 0.64 | 0 | 0 | 0 | 0 | 0 | 0 | 0 | 0 | 0 | 0 | 0 | 0 | 0 | 0 | 0 | 0 | 0 | 0 | 0 | 0 | 0 | 0 |
| 1.85 | 0 | 0 | 0.36 | 2.00 | 6.07 | 3.69 | 0.83 | 0 | 0 | 0 | 0 | 0 | 0 | 0 | 0 | 0 | 0 | 0 | 0 | 0 | 0 | 0 | 0 | 0 | 0 | 0 | 0 | 0 |
| 1.95 | 0 | 0 | 3.30 | 6.49 | 6.01 | 6.65 | 7.30 | 0 | 0 | 0 | 0 | 0 | 0 | 0 | 0 | 0 | 0 | 0 | 0 | 0 | 0 | 0 | 0 | 0 | 0 | 0 | 0 | 0 |
| 2.05 | 0 | 0 | 7.45 | 8.16 | 4.68 | 6.64 | 7.16 | 0 | 0 | 0 | 0 | 0 | 0 | 0 | 0 | 0 | 0 | 0 | 0 | 0 | 0 | 0 | 0 | 0 | 0 | 0 | 0 | 0 |
| 2.15 | 0 | 0 | 7.01 | 5.67 | 3.10 | 4.17 | 2.72 | 0 | 0 | 0 | 0 | 0 | 0 | 0 | 0 | 0 | 0 | 0 | 0 | 0 | 0 | 0 | 0 | 0 | 0 | 0 | 0 | 0 |
| 2.25 | 0 | 0.06 | 4.38 | 2.50 | 2.30 | 2.35 | 0.98 | 0 | 0 | 0 | 0 | 0 | 0 | 0 | 0 | 0 | 0 | 0 | 0 | 0 | 0 | 0 | 0 | 0 | 0 | 0 | 0 | 0 |
| 2.35 | 0.05 | 0.40 | 1.76 | 0.96 | 1.50 | 1.23 | 0.55 | 0 | 0 | 0 | 0 | 0 | 0 | 0 | 0 | 0 | 0 | 0 | 0 | 0 | 0 | 0 | 0 | 0 | 0 | 0 | 0 | 0 |
| 2.45 | 0.26 | 1.15 | 0.58 | 0.42 | 0.84 | 0.61 | 0.84 | 0 | 0 | 0 | 0 | 0 | 0 | 0 | 0 | 0 | 0 | 0 | 0 | 0 | 0 | 0 | 0 | 0 | 0 | 0 | 0 | 0 |
| 2.55 | 0.75 | 2.16 | 0.23 | 0.15 | 0.45 | 0.33 | 1.18 | 0 | 0 | 0 | 0 | 0 | 0 | 0 | 0 | 0 | 0 | 0 | 0 | 0 | 0 | 0 | 0 | 0 | 0 | 0 | 0 | 0 |
| 2.65 | 1.54 | 3.08 | 0.03 | 0.06 | 0.18 | 0.22 | 1.18 | 0 | 0 | 0 | 0 | 0 | 0 | 0 | 0 | 0 | 0 | 0 | 0 | 0 | 0 | 0 | 0 | 0 | 0 | 0 | 0 | 0 |
| 2.75 | 2.48 | 3.55 | 0.02 | 0.03 | 0.12 | 0.11 | 0.84 | 0 | 0 | 0 | 0 | 0 | 0 | 0 | 0 | 0 | 0 | 0 | 0 | 0 | 0 | 0 | 0 | 0 | 0 | 0 | 0 | 0 |
| 2.85 | 2.98 | 3.55 | 0 | 0.01 | 0.04 | 0.05 | 0.43 | 0 | 0 | 0 | 0.01 | 0.01 | 0 | 0 | 0 | 0 | 0 | 0 | 0 | 0 | 0 | 0 | 0 | 0 | 0 | 0 | 0 | 0 |
| 2.95 | 2.89 | 3.35 | 0 | 0 | 0.02 | 0.02 | 0.18 | 0 | 0.02 | 0.01 | 0.04 | 0.04 | 0.06 | 0 | 0 | 0 | 0 | 0 | 0 | 0 | 0 | 0 | 0 | 0 | 0 | 0 | 0 | 0 |
| 3.05 | 2.44 | 2.77 | 0 | 0 | 0 | 0.02 | 0.05 | 0 | 0.09 | 0.18 | 0.29 | 0.28 | 0.32 | 0 | 0 | 0 | 0 | 0 | 0 | 0 | 0 | 0 | 0 | 0 | 0 | 0 | 0 | 0 |
| 3.15 | 1.68 | 2.20 | 0 | 0 | 0 | 0 | 0.03 | 0.01 | 0.45 | 0.73 | 0.74 | 0.91 | 0.85 | 0 | 0 | 0 | 0 | 0 | 0 | 0 | 0 | 0 | 0.06 | 0 | 0 | 0 | 0 | 0 |
| 3.25 | 1.13 | 1.60 | 0 | 0 | 0 | 0 | 0.01 | 0.01 | 1.25 | 1.81 | 2.08 | 2.20 | 1.89 | 0 | 0 | 0 | 0 | 0 | 0 | 0 | 0 | 0 | 0 | 0 | 0 | 0 | 0 | 0 |
| 3.35 | 0.69 | 1.16 | 0 | 0 | 0 | 0 | 0 | 0.04 | 3.32 | 3.75 | 3.92 | 3.72 | 3.52 | 0 | 0 | 0 | 0 | 0 | 0 | 0 | 0 | 0.05 | 0 | 0 | 0.05 | 0 | 0 | 0 |
| 3.45 | 0.46 | 0.73 | 0 | 0 | 0 | 0.01 | 0.02 | 0.18 | 5.06 | 5.71 | 5.36 | 5.78 | 5.63 | 0 | 0 | 0 | 0 | 0 | 0 | 0 | 0 | 0.05 | 0 | 0 | 0.09 | 0 | 0 | 0 |
| 3.55 | 0.38 | 0.45 | 0.01 | 0.01 | 0 | 0.01 | 0.03 | 0.34 | 6.50 | 6.31 | 6.13 | 6.51 | 5.88 | 0 | 0 | 0 | 0 | 0 | 0 | 0 | 0.02 | 0.09 | 0 | 0.05 | 0.32 | 0 | 0 | 0 |
| 3.65 | 0.40 | 0.27 | 0.02 | 0.01 | 0.02 | 0.01 | 0.03 | 0.72 | 6.23 | 6.01 | 5.75 | 5.76 | 6.06 | 0 | 0 | 0.13 | 0 | 0 | 0 | 0.15 | 0.04 | 0.30 | 0.13 | 0.34 | 0.47 | 0.13 | 0.04 | 0 |
| 3.75 | 0.47 | 0.15 | 0.04 | 0.01 | 0.03 | 0.02 | 0.06 | 1.29 | 5.12 | 4.80 | 4.43 | 4.45 | 4.77 | 0 | 0.04 | 0.81 | 0.08 | 0 | 0 | 0.26 | 0.39 | 0.69 | 0.57 | 0.83 | 0.28 | 0.49 | 0.04 | 0 |
| 3.85 | 0.58 | 0.06 | 0.07 | 0.05 | 0.05 | 0.09 | 0.09 | 1.70 | 3.63 | 3.03 | 3.50 | 2.80 | 3.20 | 0 | 1.15 | 2.66 | 0.19 | 0 | 0.15 | 1.08 | 1.75 | 2.04 | 1.73 | 2.56 | 1.31 | 1.54 | 0.23 | 0 |
| 3.95 | 0.73 | 0.04 | 0.13 | 0.12 | 0.14 | 0.15 | 0.19 | 2.36 | 1.74 | 1.68 | 1.76 | 1.61 | 1.63 | 0 | 2.71 | 5.79 | 0.92 | 0 | 0.66 | 1.30 | 3.61 | 4.80 | 2.06 | 4.39 | 2.85 | 3.01 | 0.81 | 0 |
| 4.05 | 0.82 | 0.02 | 0.34 | 0.29 | 0.33 | 0.43 | 0.31 | 2.50 | 0.88 | 0.82 | 0.75 | 0.88 | 0.89 | 0 | 6.66 | 6.85 | 2.02 | 0 | 1.78 | 1.82 | 5.52 | 6.49 | 2.41 | 5.14 | 4.99 | 3.05 | 1.15 | 0 |
| 4.15 | 0.84 | 0.02 | 0.63 | 0.58 | 0.65 | 0.73 | 0.71 | 2.65 | 0.39 | 0.32 | 0.40 | 0.37 | 0.37 | 0 | 9.85 | 5.37 | 2.99 | 0 | 3.06 | 1.20 | 5.83 | 5.43 | 1.96 | 4.75 | 7.18 | 2.49 | 1.43 | 0 |
| 4.25 | 0.78 | 0.04 | 1.03 | 1.04 | 1.14 | 1.23 | 1.25 | 2.37 | 0.18 | 0.16 | 0.14 | 0.17 | 0.17 | 0 | 8.57 | 3.50 | 3.53 | 0 | 2.60 | 0.76 | 4.21 | 3.75 | 1.52 | 3.74 | 6.53 | 1.91 | 2.16 | 0 |
| 4.35 | 0.73 | 0.10 | 1.71 | 1.67 | 1.87 | 1.92 | 1.82 | 1.89 | 0.02 | 0.02 | 0.06 | 0.04 | 0.05 | 0 | 6.05 | 1.52 | 2.03 | 0 | 2.27 | 0.30 | 2.65 | 1.61 | 1.09 | 2.23 | 6.39 | 0.69 | 2.21 | 0 |
| 4.45 | 0.72 | 0.23 | 2.48 | 2.43 | 2.48 | 2.53 | 2.52 | 1.62 | 0.01 | 0.01 | 0.01 | 0.01 | 0.01 | 0 | 2.70 | 0.64 | 0.75 | 0 | 1.16 | 0.09 | 1.50 | 0.99 | 0.96 | 1.41 | 4.20 | 0.29 | 1.68 | 0 |
| 4.55 | 0.77 | 0.44 | 3.05 | 2.95 | 2.89 | 2.91 | 2.85 | 0.94 | 0 | 0 | 0 | 0 | 0 | 0 | 0.92 | 0.25 | 0.28 | 0 | 0.69 | 0.04 | 0.64 | 0.27 | 0.41 | 0.89 | 2.31 | 0.14 | 1.44 | 0 |
| 4.65 | 0.86 | 0.81 | 3.45 | 3.04 | 3.03 | 3.04 | 2.92 | 0.65 | 0 | 0 | 0 | 0 | 0.01 | 0 | 0.27 | 0.05 | 0.13 | 0 | 0.19 | 0 | 0.29 | 0.19 | 0.35 | 0.36 | 0.96 | 0.08 | 0.51 | 0 |
| 4.75 | 1.05 | 1.30 | 2.97 | 2.83 | 2.66 | 2.66 | 2.61 | 0.40 | 0 | 0 | 0 | 0 | 0 | 0 | 0.05 | 0 | 0.03 | 0.15 | 0.08 | 0 | 0.14 | 0.13 | 0.15 | 0.11 | 0.43 | 0 | 0.53 | 0 |
| 4.85 | 1.20 | 1.83 | 2.27 | 2.38 | 2.11 | 2.11 | 2.10 | 0.19 | 0 | 0 | 0 | 0 | 0 | 0 | 0.02 | 0 | 0 | 0.05 | 0.05 | 0 | 0.01 | 0.10 | 0.02 | 0.10 | 0.02 | 0 | 0.05 | 0 |
| 4.95 | 1.37 | 2.23 | 1.51 | 1.68 | 1.55 | 1.49 | 1.53 | 0.07 | 0 | 0 | 0 | 0 | 0 | 0 | 0 | 0 | 0 | 0.23 | 0.02 | 0 | 0.02 | 0.07 | 0.02 | 0.03 | 0 | 0 | 0.02 | 0 |
| 5.05 | 1.41 | 2.42 | 0.90 | 1.03 | 1.00 | 0.93 | 0.97 | 0.08 | 0 | 0 | 0 | 0 | 0 | 0 | 0 | 0 | 0 | 0.18 | 0 | 0 | 0 | 0.14 | 0 | 0 | 0.07 | 0 | 0 | 0 |
| 5.15 | 1.42 | 2.34 | 0.43 | 0.57 | 0.61 | 0.51 | 0.59 | 0.16 | 0 | 0 | 0 | 0 | 0 | 0 | 0 | 0.02 | 0.02 | 0.17 | 0 | 0 | 0.01 | 0.02 | 0 | 0 | 0.11 | 0 | 0 | 0 |
| 5.25 | 1.34 | 1.94 | 0.20 | 0.28 | 0.33 | 0.31 | 0.36 | 0.36 | 0 | 0 | 0 | 0 | 0 | 0 | 0 | 0.14 | 0.12 | 0.25 | 0 | 0.02 | 0.01 | 0.06 | 0 | 0.05 | 0.02 | 0.02 | 0.25 | 0 |
| 5.35 | 1.20 | 1.48 | 0.14 | 0.15 | 0.18 | 0.17 | 0.22 | 0.59 | 0 | 0 | 0 | 0 | 0 | 0 | 0 | 0.16 | 0.26 | 0.24 | 0.02 | 0.23 | 0.17 | 0.10 | 0.04 | 0.19 | 0.20 | 0.10 | 0.40 | 0 |
| 5.45 | 1.10 | 1.03 | 0.08 | 0.10 | 0.12 | 0.11 | 0.16 | 0.97 | 0 | 0 | 0 | 0 | 0 | 0 | 0.06 | 0.46 | 0.77 | 0.96 | 0.10 | 0.78 | 0.28 | 0.42 | 0.19 | 0.43 | 0.66 | 0.29 | 0.98 | 0 |
| 5.55 | 1.05 | 0.67 | 0.10 | 0.14 | 0.14 | 0.15 | 0.15 | 1.61 | 0 | 0 | 0 | 0 | 0 | 0 | 0.26 | 0.89 | 1.82 | 2.86 | 0.30 | 1.81 | 1.03 | 0.89 | 0.30 | 1.05 | 0.97 | 0.61 | 2.01 | 0 |
| 5.65 | 1.04 | 0.44 | 0.26 | 0.27 | 0.27 | 0.27 | 0.29 | 2.05 | 0 | 0 | 0 | 0 | 0 | 0 | 0.64 | 1.90 | 4.00 | 5.34 | 1.15 | 3.96 | 1.69 | 1.62 | 0.74 | 2.11 | 1.40 | 1.35 | 3.87 | 0 |
| 5.75 | 1.05 | 0.30 | 0.47 | 0.50 | 0.48 | 0.49 | 0.52 | 2.38 | 0 | 0 | 0 | 0 | 0 | 0 | 1.73 | 2.34 | 5.13 | 6.69 | 1.92 | 5.74 | 2.78 | 2.51 | 1.25 | 3.08 | 1.98 | 1.30 | 5.35 | 0 |
| 5.85 | 1.04 | 0.28 | 0.77 | 0.85 | 0.87 | 0.89 | 0.93 | 2.65 | 0 | 0.01 | 0 | 0 | 0.02 | 0 | 2.71 | 2.66 | 6.35 | 7.40 | 2.42 | 6.49 | 3.66 | 2.63 | 1.56 | 3.65 | 2.14 | 1.19 | 6.37 | 0 |
| 5.95 | 1.03 | 0.33 | 1.18 | 1.33 | 1.36 | 1.32 | 1.31 | 2.57 | 0.01 | 0.01 | 0.01 | 0.01 | 0.03 | 0 | 2.90 | 2.25 | 6.33 | 7.16 | 2.90 | 6.02 | 3.69 | 2.27 | 2.48 | 3.30 | 1.99 | 0.99 | 5.86 | 0 |

At 1000 K:

| r (Å) | F–F | F–K | F–Mn | F–Co | F–Cu | F–Zn | F–Pt | K–K | K–Mn | K–Co | K–Cu | K–Zn | K–Pt | Mn–Mn | Mn–Co | Mn–Cu | Mn–Zn | Mn–Pt | Co–Co | Co–Cu | Co–Zn | Co–Pt | Cu–Cu | Cu–Zn | Cu–Pt | Zn–Zn | Zn–Pt | Pt–Pt |
| --- | --- | --- | --- | --- | --- | --- | --- | --- | --- | --- | --- | --- | --- | --- | --- | --- | --- | --- | --- | --- | --- | --- | --- | --- | --- | --- | --- | --- |
| 1.65 | 0 | 0 | 0 | 0 | 0.20 | 0.02 | 0 | 0 | 0 | 0 | 0 | 0 | 0 | 0 | 0 | 0 | 0 | 0 | 0 | 0 | 0 | 0 | 0 | 0 | 0 | 0 | 0 | 0 |
| 1.75 | 0 | 0 | 0.02 | 0.22 | 2.79 | 0.94 | 0 | 0 | 0 | 0 | 0 | 0 | 0 | 0 | 0 | 0 | 0 | 0 | 0 | 0 | 0 | 0 | 0 | 0 | 0 | 0 | 0 | 0 |
| 1.85 | 0 | 0 | 0.89 | 2.30 | 5.48 | 4.03 | 1.35 | 0 | 0 | 0 | 0 | 0 | 0 | 0 | 0 | 0 | 0 | 0 | 0 | 0 | 0 | 0 | 0 | 0 | 0 | 0 | 0 | 0 |
| 1.95 | 0 | 0 | 3.33 | 6.34 | 5.77 | 6.13 | 7.30 | 0 | 0 | 0 | 0 | 0 | 0 | 0 | 0 | 0 | 0 | 0 | 0 | 0 | 0 | 0 | 0 | 0 | 0 | 0 | 0 | 0 |
| 2.05 | 0 | 0 | 6.46 | 7.26 | 3.96 | 5.73 | 6.80 | 0 | 0 | 0 | 0 | 0 | 0 | 0 | 0 | 0 | 0 | 0 | 0 | 0 | 0 | 0 | 0 | 0 | 0 | 0 | 0 | 0 |
| 2.15 | 0 | 0.02 | 6.50 | 5.32 | 3.22 | 4.11 | 2.71 | 0 | 0 | 0 | 0 | 0 | 0 | 0 | 0 | 0 | 0 | 0 | 0 | 0 | 0 | 0 | 0 | 0 | 0 | 0 | 0 | 0 |
| 2.25 | 0.02 | 0.16 | 4.42 | 2.82 | 2.35 | 2.37 | 0.87 | 0 | 0 | 0 | 0 | 0 | 0 | 0 | 0 | 0 | 0 | 0 | 0 | 0 | 0 | 0 | 0 | 0 | 0 | 0 | 0 | 0 |
| 2.35 | 0.12 | 0.62 | 2.01 | 1.35 | 1.53 | 1.44 | 0.76 | 0 | 0 | 0 | 0 | 0 | 0 | 0 | 0 | 0 | 0 | 0 | 0 | 0 | 0 | 0 | 0 | 0 | 0 | 0 | 0 | 0 |
| 2.45 | 0.36 | 1.39 | 0.91 | 0.66 | 0.92 | 0.83 | 0.71 | 0 | 0 | 0 | 0 | 0 | 0 | 0 | 0 | 0 | 0 | 0 | 0 | 0 | 0 | 0 | 0 | 0 | 0 | 0 | 0 | 0 |
| 2.55 | 0.84 | 2.25 | 0.35 | 0.22 | 0.61 | 0.50 | 1.13 | 0 | 0 | 0 | 0 | 0 | 0 | 0 | 0 | 0 | 0 | 0 | 0 | 0 | 0 | 0 | 0 | 0 | 0 | 0 | 0 | 0 |
| 2.65 | 1.59 | 2.98 | 0.20 | 0.10 | 0.37 | 0.29 | 0.92 | 0 | 0 | 0 | 0 | 0 | 0 | 0 | 0 | 0 | 0 | 0 | 0 | 0 | 0 | 0 | 0 | 0 | 0 | 0 | 0 | 0 |
| 2.75 | 2.19 | 3.28 | 0.08 | 0.08 | 0.17 | 0.20 | 0.85 | 0 | 0 | 0 | 0 | 0.01 | 0 | 0 | 0 | 0 | 0 | 0 | 0 | 0 | 0 | 0 | 0 | 0 | 0 | 0 | 0 | 0 |
| 2.85 | 2.70 | 3.30 | 0.04 | 0.03 | 0.10 | 0.10 | 0.54 | 0 | 0 | 0.02 | 0.02 | 0.02 | 0.04 | 0 | 0 | 0 | 0 | 0 | 0 | 0 | 0 | 0 | 0 | 0 | 0 | 0 | 0 | 0 |
| 2.95 | 2.67 | 3.00 | 0.01 | 0.01 | 0.06 | 0.06 | 0.29 | 0 | 0.05 | 0.07 | 0.10 | 0.13 | 0.23 | 0 | 0 | 0 | 0 | 0 | 0 | 0 | 0 | 0 | 0 | 0 | 0 | 0 | 0 | 0 |
| 3.05 | 2.29 | 2.55 | 0.02 | 0.01 | 0.02 | 0.04 | 0.14 | 0 | 0.34 | 0.35 | 0.46 | 0.51 | 0.42 | 0 | 0 | 0 | 0 | 0 | 0 | 0 | 0 | 0 | 0 | 0 | 0 | 0 | 0 | 0 |
| 3.15 | 1.77 | 2.15 | 0 | 0 | 0.02 | 0.02 | 0.07 | 0.02 | 0.75 | 0.91 | 0.91 | 1.21 | 1.17 | 0 | 0 | 0 | 0 | 0 | 0 | 0 | 0 | 0 | 0 | 0 | 0.06 | 0 | 0 | 0 |
| 3.25 | 1.25 | 1.62 | 0 | 0 | 0 | 0 | 0.07 | 0.06 | 1.60 | 1.91 | 2.19 | 2.43 | 1.98 | 0 | 0 | 0 | 0 | 0 | 0 | 0 | 0 | 0.06 | 0 | 0 | 0.11 | 0 | 0 | 0 |
| 3.35 | 0.87 | 1.27 | 0 | 0 | 0 | 0.01 | 0.05 | 0.11 | 3.02 | 3.67 | 3.66 | 3.79 | 3.60 | 0 | 0 | 0.05 | 0 | 0 | 0 | 0 | 0 | 0 | 0 | 0 | 0.36 | 0 | 0 | 0 |
| 3.45 | 0.60 | 0.89 | 0.01 | 0.01 | 0.01 | 0.01 | 0.04 | 0.19 | 4.32 | 5.10 | 4.94 | 4.96 | 4.80 | 0 | 0 | 0 | 0 | 0 | 0 | 0 | 0 | 0.20 | 0.10 | 0.07 | 0.25 | 0 | 0 | 0 |
| 3.55 | 0.47 | 0.60 | 0.02 | 0.01 | 0.01 | 0.03 | 0.05 | 0.40 | 5.61 | 5.61 | 5.73 | 5.32 | 5.10 | 0 | 0.05 | 0.05 | 0 | 0 | 0 | 0.02 | 0.02 | 0.37 | 0.14 | 0.02 | 0.37 | 0.05 | 0 | 0 |
| 3.65 | 0.47 | 0.40 | 0.01 | 0.02 | 0.03 | 0.04 | 0.04 | 0.76 | 5.81 | 5.42 | 5.32 | 5.35 | 5.43 | 0 | 0.13 | 0.26 | 0.04 | 0 | 0 | 0.15 | 0.18 | 0.48 | 0.17 | 0.44 | 0.53 | 0.04 | 0 | 0 |
| 3.75 | 0.50 | 0.24 | 0.06 | 0.05 | 0.07 | 0.04 | 0.08 | 1.20 | 4.83 | 4.45 | 4.27 | 4.48 | 4.47 | 0 | 0.17 | 0.78 | 0.12 | 0 | 0.08 | 0.33 | 0.58 | 0.62 | 0.58 | 1.05 | 0.54 | 0.46 | 0.29 | 0 |
| 3.85 | 0.60 | 0.15 | 0.09 | 0.08 | 0.07 | 0.13 | 0.18 | 1.58 | 3.67 | 3.36 | 3.27 | 3.32 | 3.15 | 0 | 1.14 | 2.35 | 0.59 | 0 | 0.55 | 0.72 | 1.65 | 1.73 | 1.33 | 2.04 | 0.98 | 1.45 | 0.58 | 0 |
| 3.95 | 0.71 | 0.06 | 0.19 | 0.17 | 0.19 | 0.27 | 0.25 | 2.11 | 2.46 | 2.14 | 2.25 | 1.95 | 2.10 | 0 | 2.76 | 4.37 | 1.27 | 0 | 1.08 | 1.49 | 3.27 | 3.70 | 2.28 | 3.90 | 2.27 | 2.21 | 0.78 | 0 |
| 4.05 | 0.73 | 0.05 | 0.41 | 0.35 | 0.40 | 0.44 | 0.40 | 2.38 | 1.39 | 1.25 | 1.33 | 1.30 | 1.49 | 0 | 6.18 | 6.72 | 2.63 | 0 | 2.63 | 1.37 | 4.60 | 5.61 | 2.24 | 4.85 | 4.54 | 2.52 | 1.28 | 0 |
| 4.15 | 0.78 | 0.05 | 0.74 | 0.60 | 0.67 | 0.78 | 0.72 | 2.43 | 0.69 | 0.77 | 0.65 | 0.56 | 0.74 | 0 | 8.36 | 5.35 | 2.61 | 0 | 2.82 | 1.29 | 4.64 | 5.38 | 2.04 | 4.59 | 6.02 | 2.68 | 1.66 | 0 |
| 4.25 | 0.80 | 0.07 | 1.13 | 1.03 | 1.19 | 1.22 | 1.17 | 2.21 | 0.30 | 0.27 | 0.31 | 0.30 | 0.40 | 0 | 7.81 | 3.23 | 2.19 | 0 | 2.27 | 0.92 | 4.05 | 3.88 | 1.62 | 3.26 | 6.85 | 2.10 | 1.81 | 0 |
| 4.35 | 0.79 | 0.15 | 1.69 | 1.50 | 1.72 | 1.81 | 1.70 | 1.96 | 0.14 | 0.14 | 0.15 | 0.11 | 0.20 | 0 | 6.23 | 1.98 | 2.01 | 0 | 1.45 | 0.32 | 3.31 | 2.49 | 1.32 | 2.48 | 5.87 | 1.02 | 1.91 | 0 |
| 4.45 | 0.77 | 0.29 | 2.30 | 2.18 | 2.21 | 2.27 | 2.32 | 1.58 | 0.05 | 0.04 | 0.03 | 0.04 | 0.06 | 0 | 3.42 | 1.39 | 0.74 | 0 | 0.91 | 0.22 | 2.22 | 0.82 | 0.86 | 1.83 | 4.52 | 0.47 | 1.47 | 0 |
| 4.55 | 0.79 | 0.52 | 2.68 | 2.70 | 2.58 | 2.59 | 2.75 | 1.20 | 0.01 | 0.01 | 0.02 | 0.01 | 0.01 | 0 | 1.81 | 0.65 | 0.62 | 0.06 | 0.65 | 0.14 | 1.13 | 0.45 | 0.48 | 1.13 | 2.85 | 0.31 | 1.13 | 0 |
| 4.65 | 0.89 | 0.84 | 2.78 | 2.74 | 2.72 | 2.67 | 2.61 | 0.84 | 0 | 0.01 | 0.01 | 0.02 | 0.05 | 0 | 0.84 | 0.24 | 0.27 | 0 | 0.35 | 0.03 | 0.48 | 0.43 | 0.24 | 0.61 | 1.40 | 0.30 | 0.94 | 0 |
| 4.75 | 1.02 | 1.20 | 2.67 | 2.73 | 2.54 | 2.59 | 2.37 | 0.51 | 0.01 | 0 | 0 | 0 | 0.01 | 0 | 0.16 | 0.13 | 0.10 | 0 | 0.21 | 0 | 0.23 | 0.23 | 0.18 | 0.34 | 0.83 | 0.03 | 0.47 | 0 |
| 4.85 | 1.13 | 1.64 | 2.39 | 2.34 | 2.23 | 2.14 | 2.14 | 0.29 | 0 | 0 | 0 | 0 | 0.01 | 0 | 0.12 | 0 | 0.02 | 0.10 | 0.05 | 0.01 | 0.19 | 0.22 | 0.10 | 0.25 | 0.35 | 0.05 | 0.17 | 0 |
| 4.95 | 1.28 | 2.00 | 1.78 | 1.79 | 1.69 | 1.64 | 1.58 | 0.19 | 0 | 0 | 0 | 0 | 0 | 0 | 0 | 0.02 | 0.05 | 0.14 | 0.07 | 0 | 0.05 | 0.14 | 0 | 0.05 | 0.07 | 0.02 | 0.14 | 0 |
| 5.05 | 1.34 | 2.17 | 1.13 | 1.20 | 1.16 | 1.14 | 1.15 | 0.19 | 0 | 0 | 0 | 0 | 0 | 0 | 0.05 | 0 | 0.07 | 0.41 | 0 | 0.01 | 0.03 | 0.14 | 0 | 0.05 | 0.16 | 0.02 | 0.23 | 0 |
| 5.15 | 1.34 | 2.10 | 0.71 | 0.80 | 0.79 | 0.72 | 0.77 | 0.19 | 0 | 0 | 0 | 0 | 0 | 0 | 0 | 0.02 | 0.07 | 0.13 | 0 | 0.08 | 0.04 | 0.29 | 0 | 0.06 | 0.11 | 0.04 | 0.15 | 0 |
| 5.25 | 1.31 | 1.90 | 0.41 | 0.49 | 0.49 | 0.46 | 0.51 | 0.40 | 0 | 0 | 0 | 0 | 0 | 0 | 0 | 0.08 | 0.17 | 0.29 | 0.04 | 0.14 | 0.05 | 0.23 | 0.06 | 0.12 | 0.21 | 0.04 | 0.51 | 0 |
| 5.35 | 1.24 | 1.58 | 0.21 | 0.31 | 0.32 | 0.29 | 0.35 | 0.68 | 0 | 0 | 0 | 0 | 0 | 0 | 0.06 | 0.24 | 0.49 | 0.65 | 0.12 | 0.28 | 0.19 | 0.14 | 0.06 | 0.24 | 0.49 | 0.14 | 0.59 | 0 |
| 5.45 | 1.16 | 1.18 | 0.15 | 0.19 | 0.20 | 0.22 | 0.24 | 1.00 | 0 | 0 | 0 | 0 | 0 | 0 | 0.16 | 0.35 | 0.96 | 0.94 | 0.22 | 0.69 | 0.51 | 0.69 | 0.18 | 0.60 | 0.47 | 0.47 | 1.45 | 0 |
| 5.55 | 1.11 | 0.86 | 0.20 | 0.23 | 0.22 | 0.25 | 0.30 | 1.41 | 0 | 0 | 0 | 0 | 0 | 0 | 0.53 | 0.83 | 2.00 | 2.46 | 0.32 | 1.66 | 1.07 | 1.02 | 0.23 | 1.16 | 0.83 | 0.66 | 2.00 | 0 |
| 5.65 | 1.07 | 0.61 | 0.30 | 0.35 | 0.31 | 0.34 | 0.35 | 1.88 | 0 | 0 | 0 | 0 | 0.01 | 0 | 0.77 | 1.66 | 3.14 | 3.95 | 0.97 | 3.28 | 1.77 | 1.35 | 0.69 | 1.71 | 0.95 | 0.84 | 3.00 | 0 |
| 5.75 | 1.04 | 0.44 | 0.50 | 0.52 | 0.55 | 0.52 | 0.54 | 2.12 | 0 | 0 | 0 | 0 | 0.01 | 0 | 1.50 | 1.94 | 4.23 | 5.60 | 1.46 | 4.85 | 2.39 | 1.87 | 1.08 | 2.48 | 1.45 | 0.95 | 4.78 | 0 |
| 5.85 | 1.02 | 0.38 | 0.72 | 0.84 | 0.84 | 0.85 | 0.81 | 2.28 | 0.01 | 0.01 | 0.01 | 0.01 | 0.05 | 0 | 2.26 | 2.35 | 5.30 | 6.88 | 1.98 | 5.71 | 3.13 | 2.20 | 1.80 | 3.29 | 2.14 | 1.07 | 4.96 | 0 |
| 5.95 | 1.02 | 0.39 | 1.21 | 1.17 | 1.21 | 1.15 | 1.26 | 2.30 | 0.02 | 0.03 | 0.02 | 0.02 | 0.09 | 0 | 2.44 | 2.24 | 5.01 | 6.13 | 2.67 | 5.63 | 3.41 | 2.24 | 2.34 | 2.86 | 1.71 | 0.72 | 5.07 | 0 |

At 1225 K:

| r (Å) | F–F | F–K | F–Mn | F–Co | F–Cu | F–Zn | F–Pt | K–K | K–Mn | K–Co | K–Cu | K–Zn | K–Pt | Mn–Mn | Mn–Co | Mn–Cu | Mn–Zn | Mn–Pt | Co–Co | Co–Cu | Co–Zn | Co–Pt | Cu–Cu | Cu–Zn | Cu–Pt | Zn–Zn | Zn–Pt | Pt–Pt |
| --- | --- | --- | --- | --- | --- | --- | --- | --- | --- | --- | --- | --- | --- | --- | --- | --- | --- | --- | --- | --- | --- | --- | --- | --- | --- | --- | --- | --- |
| 1.55 | 0 | 0 | 0 | 0 | 0.01 | 0 | 0 | 0 | 0 | 0 | 0 | 0 | 0 | 0 | 0 | 0 | 0 | 0 | 0 | 0 | 0 | 0 | 0 | 0 | 0 | 0 | 0 | 0 |
| 1.65 | 0 | 0 | 0.02 | 0.02 | 0.34 | 0.12 | 0 | 0 | 0 | 0 | 0 | 0 | 0 | 0 | 0 | 0 | 0 | 0 | 0 | 0 | 0 | 0 | 0 | 0 | 0 | 0 | 0 | 0 |
| 1.75 | 0 | 0 | 0.05 | 0.69 | 2.59 | 1.26 | 0.05 | 0 | 0 | 0 | 0 | 0 | 0 | 0 | 0 | 0 | 0 | 0 | 0 | 0 | 0 | 0 | 0 | 0 | 0 | 0 | 0 | 0 |
| 1.85 | 0 | 0 | 0.98 | 3.03 | 5.36 | 4.23 | 1.76 | 0 | 0 | 0 | 0 | 0 | 0 | 0 | 0 | 0 | 0 | 0 | 0 | 0 | 0 | 0 | 0 | 0 | 0 | 0 | 0 | 0 |
| 1.95 | 0 | 0 | 3.81 | 5.95 | 5.43 | 6.03 | 6.42 | 0 | 0 | 0 | 0 | 0 | 0 | 0 | 0 | 0 | 0 | 0 | 0 | 0 | 0 | 0 | 0 | 0 | 0 | 0 | 0 | 0 |
| 2.05 | 0 | 0 | 5.91 | 6.32 | 4.28 | 5.43 | 6.65 | 0 | 0 | 0 | 0 | 0 | 0 | 0 | 0 | 0 | 0 | 0 | 0 | 0 | 0 | 0 | 0 | 0 | 0 | 0 | 0 | 0 |
| 2.15 | 0.01 | 0.05 | 5.60 | 4.67 | 2.95 | 3.61 | 3.37 | 0 | 0 | 0 | 0 | 0 | 0 | 0 | 0 | 0 | 0 | 0 | 0 | 0 | 0 | 0 | 0 | 0 | 0 | 0 | 0 | 0 |
| 2.25 | 0.04 | 0.27 | 3.84 | 2.70 | 2.20 | 2.33 | 1.10 | 0 | 0 | 0 | 0 | 0 | 0 | 0 | 0 | 0 | 0 | 0 | 0 | 0 | 0 | 0 | 0 | 0 | 0 | 0 | 0 | 0 |
| 2.35 | 0.16 | 0.76 | 2.18 | 1.54 | 1.57 | 1.41 | 0.79 | 0 | 0 | 0 | 0 | 0 | 0 | 0 | 0 | 0 | 0 | 0 | 0 | 0 | 0 | 0 | 0 | 0 | 0 | 0 | 0 | 0 |
| 2.45 | 0.39 | 1.55 | 1.29 | 0.85 | 1.11 | 0.94 | 0.71 | 0 | 0 | 0 | 0 | 0 | 0 | 0 | 0 | 0 | 0 | 0 | 0 | 0 | 0 | 0 | 0 | 0 | 0 | 0 | 0 | 0 |
| 2.55 | 0.89 | 2.35 | 0.83 | 0.54 | 0.71 | 0.62 | 0.80 | 0 | 0 | 0 | 0 | 0 | 0 | 0 | 0 | 0 | 0 | 0 | 0 | 0 | 0 | 0 | 0 | 0 | 0 | 0 | 0 | 0 |
| 2.65 | 1.51 | 2.91 | 0.43 | 0.26 | 0.43 | 0.41 | 0.81 | 0 | 0 | 0.01 | 0 | 0.01 | 0 | 0 | 0 | 0 | 0 | 0 | 0 | 0 | 0 | 0 | 0 | 0 | 0 | 0 | 0 | 0 |
| 2.75 | 2.15 | 3.00 | 0.20 | 0.20 | 0.32 | 0.28 | 0.78 | 0 | 0 | 0 | 0.04 | 0.02 | 0 | 0 | 0 | 0 | 0 | 0 | 0 | 0 | 0 | 0 | 0 | 0 | 0 | 0 | 0 | 0 |
| 2.85 | 2.33 | 2.88 | 0.13 | 0.13 | 0.17 | 0.20 | 0.70 | 0 | 0 | 0.05 | 0.02 | 0.06 | 0.13 | 0 | 0 | 0 | 0 | 0 | 0 | 0 | 0 | 0 | 0 | 0 | 0 | 0 | 0 | 0 |
| 2.95 | 2.41 | 2.76 | 0.06 | 0.07 | 0.12 | 0.13 | 0.37 | 0 | 0.05 | 0.15 | 0.21 | 0.24 | 0.22 | 0 | 0 | 0 | 0 | 0 | 0 | 0 | 0 | 0 | 0 | 0 | 0 | 0 | 0 | 0 |
| 3.05 | 2.22 | 2.32 | 0.02 | 0.06 | 0.06 | 0.08 | 0.28 | 0 | 0.38 | 0.47 | 0.60 | 0.56 | 0.72 | 0 | 0 | 0 | 0 | 0 | 0 | 0 | 0 | 0 | 0 | 0 | 0 | 0 | 0 | 0 |
| 3.15 | 1.76 | 2.07 | 0.02 | 0.02 | 0.04 | 0.05 | 0.18 | 0.03 | 1.01 | 1.18 | 1.05 | 1.10 | 1.21 | 0 | 0 | 0 | 0 | 0 | 0 | 0 | 0 | 0 | 0 | 0 | 0.06 | 0 | 0 | 0 |
| 3.25 | 1.39 | 1.67 | 0 | 0.01 | 0.03 | 0.03 | 0.08 | 0.05 | 1.78 | 2.12 | 2.25 | 2.07 | 2.02 | 0 | 0 | 0 | 0 | 0 | 0 | 0 | 0 | 0 | 0 | 0 | 0.06 | 0 | 0 | 0 |
| 3.35 | 1.00 | 1.40 | 0.01 | 0 | 0.02 | 0.03 | 0.09 | 0.16 | 2.66 | 3.21 | 3.17 | 3.52 | 2.95 | 0 | 0 | 0 | 0 | 0 | 0 | 0.03 | 0 | 0.22 | 0 | 0 | 0.05 | 0 | 0 | 0 |
| 3.45 | 0.77 | 1.05 | 0.01 | 0.01 | 0.02 | 0.03 | 0.05 | 0.31 | 4.11 | 4.29 | 4.44 | 4.43 | 4.30 | 0 | 0 | 0 | 0 | 0 | 0 | 0.02 | 0 | 0.05 | 0 | 0.02 | 0.40 | 0 | 0 | 0 |
| 3.55 | 0.62 | 0.79 | 0.02 | 0.01 | 0.02 | 0.04 | 0.07 | 0.41 | 4.97 | 4.90 | 4.82 | 5.16 | 4.59 | 0 | 0 | 0.05 | 0 | 0 | 0 | 0.07 | 0.05 | 0.29 | 0.09 | 0.24 | 0.24 | 0.09 | 0.05 | 0 |
| 3.65 | 0.57 | 0.53 | 0.03 | 0.03 | 0.04 | 0.05 | 0.07 | 0.81 | 5.09 | 4.95 | 4.95 | 4.88 | 4.97 | 0 | 0 | 0.13 | 0.04 | 0 | 0.09 | 0.07 | 0.31 | 0.27 | 0.59 | 0.60 | 0.45 | 0.09 | 0.09 | 0 |
| 3.75 | 0.60 | 0.38 | 0.08 | 0.07 | 0.07 | 0.07 | 0.07 | 1.12 | 4.66 | 4.32 | 4.26 | 4.16 | 4.43 | 0 | 0.55 | 0.64 | 0.21 | 0 | 0.21 | 0.45 | 0.66 | 0.76 | 0.64 | 1.23 | 0.68 | 0.59 | 0.38 | 0 |
| 3.85 | 0.62 | 0.25 | 0.12 | 0.12 | 0.14 | 0.17 | 0.16 | 1.48 | 3.57 | 3.39 | 3.63 | 3.41 | 3.77 | 0 | 1.78 | 2.30 | 0.77 | 0 | 1.01 | 0.60 | 2.00 | 1.33 | 1.34 | 2.36 | 2.33 | 1.17 | 0.81 | 0 |
| 3.95 | 0.71 | 0.16 | 0.24 | 0.21 | 0.25 | 0.30 | 0.32 | 1.83 | 2.78 | 2.69 | 2.52 | 2.57 | 2.37 | 0 | 3.30 | 3.45 | 1.12 | 0 | 1.50 | 1.04 | 3.34 | 2.53 | 1.62 | 3.53 | 3.64 | 2.11 | 0.96 | 0 |
| 4.05 | 0.72 | 0.10 | 0.43 | 0.40 | 0.46 | 0.47 | 0.46 | 2.17 | 2.10 | 1.71 | 1.66 | 1.61 | 1.99 | 0 | 6.21 | 4.53 | 1.87 | 0 | 2.12 | 1.35 | 3.63 | 3.83 | 1.72 | 4.09 | 4.12 | 2.85 | 1.17 | 0 |
| 4.15 | 0.72 | 0.10 | 0.70 | 0.65 | 0.75 | 0.76 | 0.75 | 2.20 | 1.15 | 1.18 | 1.12 | 1.07 | 0.86 | 0 | 6.81 | 4.18 | 2.33 | 0 | 1.66 | 1.18 | 4.44 | 4.66 | 1.50 | 3.80 | 5.92 | 1.85 | 1.84 | 0 |
| 4.25 | 0.73 | 0.11 | 1.07 | 1.06 | 1.07 | 1.19 | 1.08 | 2.09 | 0.61 | 0.56 | 0.60 | 0.62 | 0.64 | 0 | 6.64 | 4.15 | 2.26 | 0 | 1.79 | 0.90 | 3.57 | 3.98 | 1.99 | 2.98 | 4.68 | 1.53 | 1.56 | 0 |
| 4.35 | 0.73 | 0.20 | 1.46 | 1.47 | 1.59 | 1.61 | 1.64 | 1.78 | 0.29 | 0.35 | 0.31 | 0.31 | 0.32 | 0 | 5.89 | 3.39 | 1.52 | 0 | 1.65 | 0.54 | 3.12 | 3.04 | 1.46 | 2.38 | 4.09 | 1.04 | 1.56 | 0 |
| 4.45 | 0.81 | 0.32 | 1.97 | 1.92 | 1.92 | 2.01 | 1.88 | 1.70 | 0.16 | 0.17 | 0.13 | 0.13 | 0.19 | 0 | 4.24 | 1.94 | 1.39 | 0 | 1.21 | 0.33 | 2.47 | 1.76 | 1.00 | 1.94 | 4.06 | 0.82 | 1.51 | 0 |
| 4.55 | 0.86 | 0.53 | 2.38 | 2.27 | 2.23 | 2.37 | 2.24 | 1.34 | 0.05 | 0.08 | 0.12 | 0.07 | 0.09 | 0 | 2.12 | 1.22 | 1.01 | 0 | 0.84 | 0.28 | 1.42 | 1.65 | 0.58 | 1.57 | 3.88 | 0.73 | 0.96 | 0 |
| 4.65 | 0.89 | 0.80 | 2.52 | 2.45 | 2.36 | 2.46 | 2.49 | 0.97 | 0.02 | 0.04 | 0.03 | 0.06 | 0.07 | 0 | 1.17 | 0.72 | 0.36 | 0.05 | 0.47 | 0.15 | 0.89 | 0.77 | 0.47 | 0.83 | 2.22 | 0.47 | 0.91 | 0 |
| 4.75 | 0.98 | 1.15 | 2.58 | 2.49 | 2.37 | 2.33 | 2.28 | 0.71 | 0.02 | 0.01 | 0.02 | 0.01 | 0.02 | 0 | 0.53 | 0.40 | 0.27 | 0.21 | 0.35 | 0.04 | 0.57 | 0.69 | 0.29 | 0.62 | 1.30 | 0.19 | 0.53 | 0 |
| 4.85 | 1.11 | 1.45 | 2.31 | 2.23 | 2.05 | 2.07 | 2.02 | 0.49 | 0.01 | 0.01 | 0 | 0 | 0.01 | 0 | 0.51 | 0.15 | 0.18 | 0.20 | 0.26 | 0.03 | 0.27 | 0.33 | 0.13 | 0.39 | 0.74 | 0.18 | 0.36 | 0 |
| 4.95 | 1.18 | 1.72 | 1.94 | 1.87 | 1.79 | 1.75 | 1.74 | 0.34 | 0 | 0.01 | 0 | 0.01 | 0.01 | 0 | 0.15 | 0.05 | 0.02 | 0.10 | 0.10 | 0.01 | 0.25 | 0.32 | 0.15 | 0.39 | 0.20 | 0.10 | 0.22 | 0 |
| 5.05 | 1.25 | 1.91 | 1.42 | 1.42 | 1.40 | 1.38 | 1.38 | 0.34 | 0 | 0 | 0 | 0 | 0 | 0 | 0.05 | 0.07 | 0 | 0.14 | 0.02 | 0.04 | 0.06 | 0.26 | 0.09 | 0.19 | 0.26 | 0.02 | 0.09 | 0 |
| 5.15 | 1.25 | 1.94 | 0.97 | 1.08 | 1.08 | 0.96 | 1.07 | 0.33 | 0 | 0 | 0 | 0 | 0 | 0 | 0.07 | 0.02 | 0.04 | 0.23 | 0.09 | 0.11 | 0.08 | 0.16 | 0.07 | 0.19 | 0.34 | 0.05 | 0.25 | 0 |
| 5.25 | 1.24 | 1.79 | 0.63 | 0.72 | 0.78 | 0.71 | 0.74 | 0.47 | 0 | 0 | 0 | 0 | 0 | 0 | 0.04 | 0.11 | 0.22 | 0.09 | 0.02 | 0.24 | 0.15 | 0.13 | 0.13 | 0.16 | 0.22 | 0.11 | 0.30 | 0 |
| 5.35 | 1.24 | 1.59 | 0.42 | 0.52 | 0.53 | 0.49 | 0.49 | 0.70 | 0 | 0 | 0 | 0 | 0 | 0 | 0.10 | 0.35 | 0.46 | 0.33 | 0.08 | 0.37 | 0.30 | 0.31 | 0.25 | 0.26 | 0.27 | 0.08 | 0.69 | 0 |
| 5.45 | 1.20 | 1.32 | 0.33 | 0.38 | 0.38 | 0.33 | 0.41 | 0.91 | 0 | 0 | 0 | 0 | 0 | 0 | 0.32 | 0.54 | 0.99 | 0.97 | 0.28 | 0.86 | 0.50 | 0.55 | 0.28 | 0.53 | 0.54 | 0.34 | 1.23 | 0 |
| 5.55 | 1.16 | 1.05 | 0.30 | 0.35 | 0.36 | 0.36 | 0.42 | 1.30 | 0 | 0 | 0 | 0 | 0 | 0 | 0.60 | 0.72 | 1.54 | 1.71 | 0.45 | 1.61 | 1.01 | 0.76 | 0.68 | 0.94 | 0.86 | 0.35 | 1.93 | 0 |
| 5.65 | 1.12 | 0.80 | 0.34 | 0.39 | 0.43 | 0.41 | 0.45 | 1.61 | 0 | 0 | 0.01 | 0 | 0.01 | 0 | 0.75 | 1.00 | 2.79 | 3.19 | 1.03 | 2.61 | 1.54 | 1.22 | 1.00 | 1.82 | 1.03 | 0.62 | 2.74 | 0 |
| 5.75 | 1.08 | 0.64 | 0.52 | 0.54 | 0.58 | 0.53 | 0.61 | 1.84 | 0 | 0 | 0.01 | 0.01 | 0.03 | 0 | 1.29 | 1.50 | 3.64 | 4.68 | 1.16 | 3.52 | 2.00 | 1.63 | 0.94 | 2.09 | 1.75 | 0.76 | 3.14 | 0 |
| 5.85 | 1.05 | 0.55 | 0.72 | 0.75 | 0.80 | 0.80 | 0.75 | 1.99 | 0.01 | 0.02 | 0.03 | 0.02 | 0.04 | 0 | 1.66 | 2.07 | 4.50 | 6.24 | 1.75 | 4.63 | 2.43 | 2.05 | 1.54 | 2.56 | 1.37 | 1.05 | 4.28 | 0 |
| 5.95 | 1.04 | 0.51 | 0.99 | 0.98 | 1.08 | 1.03 | 1.03 | 1.98 | 0.03 | 0.04 | 0.04 | 0.05 | 0.05 | 0 | 1.91 | 1.83 | 4.89 | 5.69 | 2.15 | 4.61 | 2.58 | 1.90 | 1.34 | 2.71 | 1.74 | 1.02 | 5.07 | 0 |

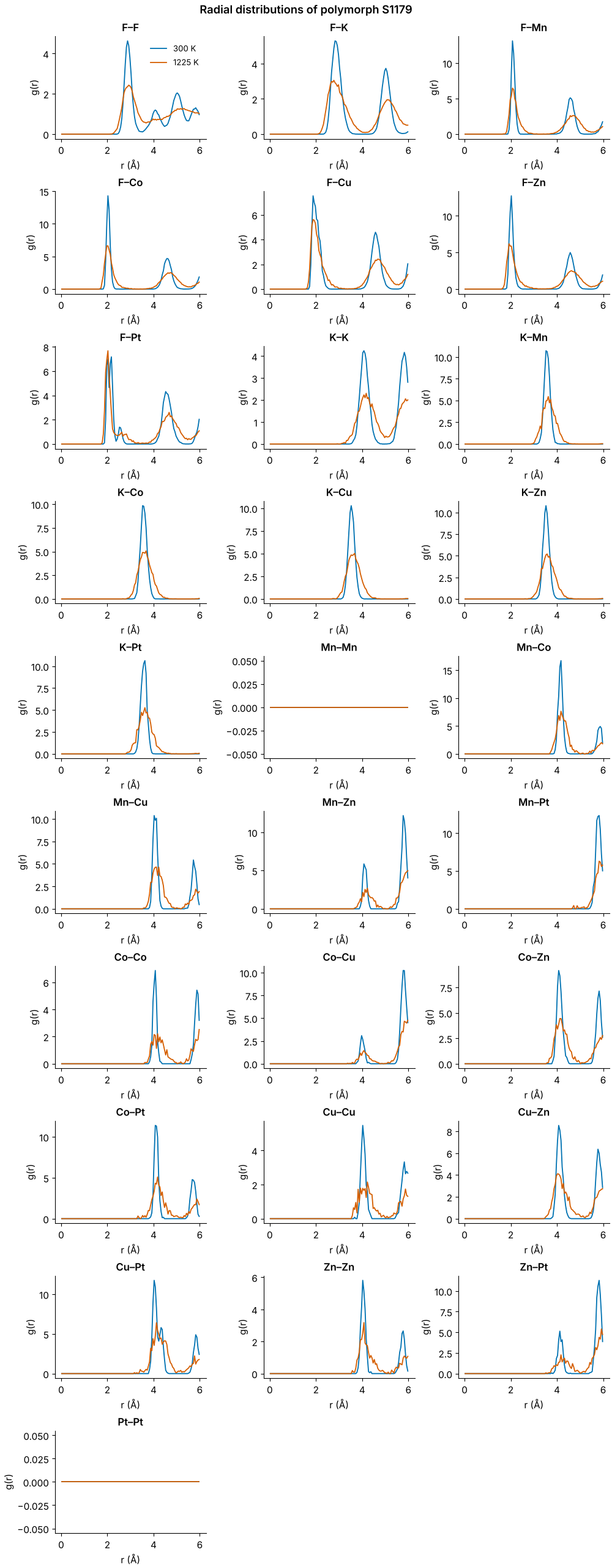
The radial distribution of each pair of elements in polymorph S1179, at 300 and 1225 K.

The number of neighbours is the integral of 4πr²ρ g(r) out to the minimum after the first peak, on the finer steps. A peak under 0.8 doesn't count, and a pair is left out unless g(r), smoothed, then falls to under 1 and under 0.6 of the peak within the range gathered.

| T (K) | Pair | Peak (Å) | Height | Minimum (Å) | Of the second round the first | Of the first round the second |
| --- | --- | --- | --- | --- | --- | --- |
| 300 | F–F | 2.88 | 4.6 | 3.50 | 8.00 | 8.00 |
| 525 | F–F | 2.93 | 3.6 | 3.55 | 8.04 | 8.04 |
| 750 | F–F | 2.88 | 3.0 | 3.60 | 8.12 | 8.12 |
| 1000 | F–F | 2.88 | 2.7 | 3.65 | 8.20 | 8.20 |
| 1225 | F–F | 2.93 | 2.4 | 3.70 | 8.24 | 8.24 |
| 300 | F–K | 2.83 | 5.3 | 3.95 | 4.00 | 12.00 |
| 525 | F–K | 2.83 | 4.3 | 4.05 | 4.00 | 12.00 |
| 750 | F–K | 2.78 | 3.6 | 4.10 | 4.00 | 12.00 |
| 1000 | F–K | 2.83 | 3.4 | 4.10 | 4.00 | 11.99 |
| 1225 | F–K | 2.78 | 3.0 | 4.15 | 4.00 | 11.99 |
| 300 | F–Mn | 2.08 | 13.1 | 2.65 | 0.25 | 6.00 |
| 525 | F–Mn | 2.12 | 10.5 | 2.80 | 0.25 | 6.00 |
| 750 | F–Mn | 2.08 | 7.8 | 2.95 | 0.25 | 6.00 |
| 1000 | F–Mn | 2.12 | 7.4 | 3.30 | 0.25 | 6.00 |
| 1225 | F–Mn | 2.08 | 6.5 | 3.30 | 0.25 | 6.00 |
| 300 | F–Co | 2.02 | 14.3 | 2.65 | 0.50 | 6.00 |
| 525 | F–Co | 2.02 | 10.3 | 2.80 | 0.50 | 6.00 |
| 750 | F–Co | 2.02 | 8.6 | 3.05 | 0.50 | 6.00 |
| 1000 | F–Co | 2.02 | 7.7 | 3.20 | 0.50 | 6.00 |
| 1225 | F–Co | 2.02 | 6.6 | 3.35 | 0.50 | 6.00 |
| 300 | F–Cu | 1.88 | 7.5 | 2.80 | 0.50 | 6.00 |
| 525 | F–Cu | 1.88 | 7.1 | 3.00 | 0.50 | 6.00 |
| 750 | F–Cu | 1.88 | 6.5 | 3.15 | 0.50 | 6.00 |
| 1000 | F–Cu | 1.93 | 6.1 | 3.35 | 0.50 | 6.00 |
| 1225 | F–Cu | 1.88 | 5.6 | 3.40 | 0.50 | 6.00 |
| 300 | F–Zn | 2.02 | 12.7 | 2.80 | 0.50 | 6.00 |
| 525 | F–Zn | 2.02 | 8.4 | 3.25 | 0.50 | 6.00 |
| 750 | F–Zn | 2.02 | 7.4 | 3.25 | 0.50 | 6.00 |
| 1000 | F–Zn | 1.98 | 6.5 | 3.30 | 0.50 | 6.00 |
| 1225 | F–Zn | 1.93 | 6.2 | 3.45 | 0.50 | 6.01 |
| 300 | F–Pt | 2.18 | 7.2 | 3.00 | 0.25 | 6.00 |
| 525 | F–Pt | 1.98 | 10.4 | 2.35 | 0.18 | 4.21 |
| 750 | F–Pt | 1.98 | 9.5 | 3.35 | 0.25 | 6.00 |
| 1000 | F–Pt | 1.98 | 8.7 | 3.45 | 0.25 | 6.02 |
| 1225 | F–Pt | 2.02 | 7.7 | 3.50 | 0.25 | 6.03 |
| 300 | K–K | 4.08 | 4.2 | 5.00 | 6.00 | 6.00 |
| 525 | K–K | 4.17 | 3.2 | 5.00 | 6.00 | 6.00 |
| 750 | K–K | 4.12 | 2.7 | 5.05 | 6.00 | 6.00 |
| 1000 | K–K | 4.12 | 2.5 | 5.05 | 6.00 | 6.00 |
| 1225 | K–K | 4.17 | 2.3 | 5.10 | 6.01 | 6.01 |
| 300 | K–Mn | 3.53 | 10.7 | 4.25 | 1.00 | 8.00 |
| 525 | K–Mn | 3.58 | 7.9 | 4.35 | 1.00 | 8.00 |
| 750 | K–Mn | 3.58 | 6.8 | 4.65 | 1.00 | 8.00 |
| 1000 | K–Mn | 3.58 | 6.2 | 4.90 | 1.00 | 8.00 |
| 1225 | K–Mn | 3.62 | 5.5 | 5.05 | 1.00 | 8.00 |
| 300 | K–Co | 3.53 | 9.8 | 4.40 | 2.00 | 8.00 |
| 525 | K–Co | 3.62 | 7.7 | 4.50 | 2.00 | 8.00 |
| 750 | K–Co | 3.62 | 6.4 | 4.65 | 2.00 | 8.00 |
| 1000 | K–Co | 3.58 | 5.7 | 5.00 | 2.00 | 8.00 |
| 1225 | K–Co | 3.68 | 5.1 | 5.15 | 2.00 | 8.00 |
| 300 | K–Cu | 3.53 | 10.3 | 4.35 | 2.00 | 8.00 |
| 525 | K–Cu | 3.58 | 7.8 | 4.50 | 2.00 | 8.00 |
| 750 | K–Cu | 3.58 | 6.2 | 4.65 | 2.00 | 8.00 |
| 1000 | K–Cu | 3.58 | 5.8 | 4.90 | 2.00 | 8.00 |
| 1225 | K–Cu | 3.68 | 5.0 | 5.15 | 2.00 | 8.00 |
| 300 | K–Zn | 3.53 | 10.8 | 4.20 | 2.00 | 8.00 |
| 525 | K–Zn | 3.53 | 8.0 | 4.45 | 2.00 | 8.00 |
| 750 | K–Zn | 3.53 | 6.7 | 4.70 | 2.00 | 8.00 |
| 1000 | K–Zn | 3.62 | 5.7 | 4.95 | 2.00 | 8.00 |
| 1225 | K–Zn | 3.58 | 5.2 | 5.20 | 2.00 | 8.00 |
| 300 | K–Pt | 3.62 | 10.6 | 4.20 | 1.00 | 8.00 |
| 525 | K–Pt | 3.58 | 8.0 | 4.45 | 1.00 | 8.00 |
| 750 | K–Pt | 3.68 | 6.4 | 4.85 | 1.00 | 8.00 |
| 1000 | K–Pt | 3.62 | 5.7 | 5.00 | 1.00 | 8.00 |
| 1225 | K–Pt | 3.62 | 5.3 | 5.15 | 1.00 | 8.00 |
| 300 | Mn–Co | 4.17 | 16.7 | 4.70 | 3.00 | 1.50 |
| 525 | Mn–Co | 4.17 | 13.2 | 4.70 | 3.00 | 1.50 |
| 750 | Mn–Co | 4.12 | 9.9 | 5.00 | 3.00 | 1.50 |
| 1000 | Mn–Co | 4.17 | 8.5 | 5.25 | 3.00 | 1.50 |
| 1225 | Mn–Co | 4.17 | 7.6 | 5.25 | 3.00 | 1.50 |
| 300 | Mn–Cu | 4.03 | 10.4 | 4.55 | 2.00 | 1.00 |
| 525 | Mn–Cu | 4.03 | 8.8 | 4.75 | 2.00 | 1.00 |
| 750 | Mn–Cu | 4.08 | 7.2 | 4.80 | 2.00 | 1.00 |
| 1000 | Mn–Cu | 4.03 | 6.8 | 5.10 | 2.00 | 1.00 |
| 1225 | Mn–Cu | 4.12 | 4.7 | 5.15 | 2.00 | 1.00 |
| 300 | Mn–Zn | 4.08 | 5.9 | 4.50 | 1.00 | 0.50 |
| 525 | Mn–Zn | 4.08 | 4.9 | 4.60 | 1.00 | 0.50 |
| 750 | Mn–Zn | 4.23 | 3.9 | 4.95 | 1.00 | 0.50 |
| 1000 | Mn–Zn | 4.03 | 2.8 | 4.95 | 1.00 | 0.50 |
| 1225 | Mn–Zn | 4.23 | 2.7 | 5.05 | 1.00 | 0.50 |
| 300 | Co–Co | 4.08 | 6.9 | 4.50 | 1.00 | 1.00 |
| 525 | Co–Co | 4.17 | 4.1 | 4.90 | 1.00 | 1.00 |
| 750 | Co–Co | 4.12 | 3.1 | 5.10 | 1.00 | 1.00 |
| 1000 | Co–Co | 4.12 | 3.4 | 5.15 | 1.00 | 1.00 |
| 1225 | Co–Co | 4.17 | 2.2 | 5.30 | 1.01 | 1.01 |
| 300 | Co–Cu | 3.98 | 3.1 | 4.50 | 0.50 | 0.50 |
| 525 | Co–Cu | 4.03 | 2.3 | 4.65 | 0.50 | 0.50 |
| 750 | Co–Cu | 4.08 | 1.9 | 4.75 | 0.50 | 0.50 |
| 1000 | Co–Cu | 3.98 | 2.0 | 5.00 | 0.50 | 0.50 |
| 1225 | Co–Cu | 4.08 | 1.4 | 4.95 | 0.50 | 0.50 |
| 300 | Co–Zn | 4.08 | 9.2 | 4.70 | 2.00 | 2.00 |
| 525 | Co–Zn | 4.17 | 7.5 | 4.90 | 2.00 | 2.00 |
| 750 | Co–Zn | 4.12 | 6.5 | 5.10 | 2.00 | 2.00 |
| 1000 | Co–Zn | 4.12 | 5.1 | 5.10 | 2.00 | 2.00 |
| 1225 | Co–Zn | 4.12 | 4.4 | 5.15 | 2.00 | 2.00 |
| 300 | Co–Pt | 4.08 | 11.4 | 4.60 | 1.00 | 2.00 |
| 525 | Co–Pt | 4.03 | 8.0 | 4.85 | 1.00 | 2.00 |
| 750 | Co–Pt | 4.08 | 7.0 | 5.20 | 1.00 | 2.00 |
| 1000 | Co–Pt | 4.08 | 6.0 | 5.00 | 0.98 | 1.96 |
| 1225 | Co–Pt | 4.17 | 5.1 | 5.20 | 1.00 | 2.01 |
| 300 | Cu–Cu | 4.03 | 5.5 | 4.55 | 1.00 | 1.00 |
| 525 | Cu–Cu | 3.93 | 2.9 | 4.80 | 1.00 | 1.00 |
| 750 | Cu–Cu | 4.08 | 2.6 | 5.10 | 1.00 | 1.00 |
| 1000 | Cu–Cu | 4.12 | 2.5 | 5.05 | 1.00 | 1.00 |
| 1225 | Cu–Cu | 4.23 | 2.1 | 5.15 | 1.00 | 1.00 |
| 300 | Cu–Zn | 4.08 | 8.5 | 4.75 | 2.00 | 2.00 |
| 525 | Cu–Zn | 4.03 | 6.2 | 5.10 | 2.00 | 2.00 |
| 750 | Cu–Zn | 4.03 | 5.3 | 5.15 | 2.00 | 2.00 |
| 1000 | Cu–Zn | 4.08 | 5.1 | 5.05 | 2.00 | 2.00 |
| 1225 | Cu–Zn | 4.03 | 4.1 | 5.25 | 2.01 | 2.01 |
| 300 | Cu–Pt | 4.03 | 11.8 | 4.80 | 1.50 | 3.00 |
| 525 | Cu–Pt | 4.17 | 9.0 | 4.90 | 1.50 | 3.00 |
| 750 | Cu–Pt | 4.17 | 7.7 | 4.95 | 1.50 | 2.99 |
| 1000 | Cu–Pt | 4.23 | 7.3 | 5.00 | 1.50 | 2.99 |
| 1225 | Cu–Pt | 4.12 | 6.4 | 5.05 | 1.48 | 2.97 |
| 300 | Zn–Zn | 4.03 | 5.8 | 4.55 | 1.00 | 1.00 |
| 525 | Zn–Zn | 3.98 | 4.7 | 4.65 | 1.00 | 1.00 |
| 750 | Zn–Zn | 4.03 | 3.6 | 4.85 | 1.00 | 1.00 |
| 1000 | Zn–Zn | 4.12 | 2.9 | 5.10 | 1.00 | 1.00 |
| 1225 | Zn–Zn | 4.08 | 3.2 | 5.15 | 1.01 | 1.01 |
| 300 | Zn–Pt | 4.12 | 5.1 | 4.75 | 0.50 | 1.00 |
| 525 | Zn–Pt | 4.17 | 3.0 | 4.85 | 0.50 | 1.00 |
| 750 | Zn–Pt | 4.28 | 2.3 | 5.10 | 0.50 | 1.00 |
| 1000 | Zn–Pt | 4.38 | 2.0 | 4.95 | 0.50 | 1.00 |
| 1225 | Zn–Pt | 4.17 | 2.3 | 5.05 | 0.50 | 1.00 |

### Vibrational spectra

Each element's spectrum is the power of the Fourier transform of its velocities, in overlapping windows of 4 ps, with the frequencies corrected for the time step. For comparison the 960 harmonic modes of the same box were found at 0 K by finite displacements, up to 16.5 THz, and 10 of them are imaginary, down to 1.35i THz. Those are counted as real here. The difference between the two is from expansion and anharmonic motion.

The spectrum of F in 1/THz, smoothed by a Gaussian of σ = 0.15 THz, up to 18.9 THz and without the empty rows:

| THz | Harmonic | 300 K | 525 K | 750 K | 1000 K | 1225 K |
| --- | --- | --- | --- | --- | --- | --- |
| 0.12 | 0.009 | 0.000 | 0.001 | 0.000 | 0.000 | 0.001 |
| 0.38 | 0.012 | 0.001 | 0.002 | 0.001 | 0.001 | 0.002 |
| 0.62 | 0.023 | 0.004 | 0.004 | 0.003 | 0.003 | 0.004 |
| 0.88 | 0.021 | 0.010 | 0.008 | 0.006 | 0.007 | 0.009 |
| 1.12 | 0.023 | 0.020 | 0.016 | 0.014 | 0.016 | 0.019 |
| 1.38 | 0.034 | 0.033 | 0.031 | 0.029 | 0.031 | 0.031 |
| 1.62 | 0.038 | 0.043 | 0.044 | 0.040 | 0.040 | 0.040 |
| 1.88 | 0.044 | 0.047 | 0.050 | 0.044 | 0.046 | 0.046 |
| 2.12 | 0.091 | 0.053 | 0.056 | 0.054 | 0.057 | 0.058 |
| 2.38 | 0.113 | 0.063 | 0.066 | 0.069 | 0.068 | 0.070 |
| 2.62 | 0.114 | 0.075 | 0.075 | 0.081 | 0.078 | 0.078 |
| 2.88 | 0.099 | 0.087 | 0.078 | 0.086 | 0.086 | 0.083 |
| 3.12 | 0.087 | 0.096 | 0.082 | 0.087 | 0.089 | 0.084 |
| 3.38 | 0.093 | 0.098 | 0.090 | 0.091 | 0.090 | 0.089 |
| 3.62 | 0.088 | 0.098 | 0.097 | 0.096 | 0.095 | 0.097 |
| 3.88 | 0.097 | 0.098 | 0.100 | 0.098 | 0.099 | 0.102 |
| 4.12 | 0.116 | 0.100 | 0.101 | 0.099 | 0.100 | 0.107 |
| 4.38 | 0.110 | 0.105 | 0.103 | 0.102 | 0.100 | 0.112 |
| 4.62 | 0.129 | 0.114 | 0.107 | 0.109 | 0.105 | 0.116 |
| 4.88 | 0.172 | 0.128 | 0.114 | 0.114 | 0.111 | 0.119 |
| 5.12 | 0.163 | 0.135 | 0.121 | 0.116 | 0.116 | 0.120 |
| 5.38 | 0.096 | 0.129 | 0.124 | 0.118 | 0.120 | 0.119 |
| 5.62 | 0.098 | 0.123 | 0.124 | 0.118 | 0.120 | 0.116 |
| 5.88 | 0.118 | 0.121 | 0.121 | 0.119 | 0.119 | 0.116 |
| 6.12 | 0.104 | 0.120 | 0.121 | 0.118 | 0.120 | 0.116 |
| 6.38 | 0.110 | 0.121 | 0.121 | 0.117 | 0.119 | 0.115 |
| 6.62 | 0.089 | 0.118 | 0.121 | 0.119 | 0.120 | 0.116 |
| 6.88 | 0.093 | 0.109 | 0.119 | 0.122 | 0.121 | 0.116 |
| 7.12 | 0.102 | 0.100 | 0.110 | 0.116 | 0.113 | 0.112 |
| 7.38 | 0.069 | 0.088 | 0.097 | 0.102 | 0.103 | 0.102 |
| 7.62 | 0.047 | 0.073 | 0.086 | 0.090 | 0.096 | 0.094 |
| 7.88 | 0.030 | 0.064 | 0.079 | 0.081 | 0.090 | 0.088 |
| 8.12 | 0.049 | 0.064 | 0.076 | 0.079 | 0.084 | 0.081 |
| 8.38 | 0.065 | 0.069 | 0.073 | 0.078 | 0.078 | 0.075 |
| 8.62 | 0.060 | 0.068 | 0.069 | 0.072 | 0.071 | 0.068 |
| 8.88 | 0.039 | 0.058 | 0.060 | 0.063 | 0.062 | 0.060 |
| 9.12 | 0.036 | 0.046 | 0.049 | 0.053 | 0.053 | 0.052 |
| 9.38 | 0.028 | 0.038 | 0.042 | 0.045 | 0.046 | 0.047 |
| 9.62 | 0.005 | 0.034 | 0.038 | 0.041 | 0.041 | 0.043 |
| 9.88 | 0.007 | 0.034 | 0.036 | 0.039 | 0.039 | 0.039 |
| 10.12 | 0.014 | 0.034 | 0.034 | 0.037 | 0.038 | 0.036 |
| 10.38 | 0.023 | 0.035 | 0.034 | 0.035 | 0.037 | 0.035 |
| 10.62 | 0.036 | 0.036 | 0.035 | 0.034 | 0.035 | 0.034 |
| 10.88 | 0.048 | 0.037 | 0.037 | 0.033 | 0.034 | 0.034 |
| 11.12 | 0.035 | 0.036 | 0.036 | 0.032 | 0.033 | 0.033 |
| 11.38 | 0.028 | 0.035 | 0.035 | 0.031 | 0.031 | 0.033 |
| 11.62 | 0.043 | 0.037 | 0.034 | 0.030 | 0.030 | 0.031 |
| 11.88 | 0.031 | 0.039 | 0.032 | 0.030 | 0.030 | 0.031 |
| 12.12 | 0.042 | 0.038 | 0.031 | 0.030 | 0.031 | 0.030 |
| 12.38 | 0.056 | 0.036 | 0.030 | 0.029 | 0.031 | 0.030 |
| 12.62 | 0.060 | 0.033 | 0.030 | 0.029 | 0.030 | 0.031 |
| 12.88 | 0.059 | 0.032 | 0.029 | 0.030 | 0.029 | 0.031 |
| 13.12 | 0.031 | 0.031 | 0.029 | 0.030 | 0.029 | 0.030 |
| 13.38 | 0.028 | 0.029 | 0.029 | 0.030 | 0.029 | 0.031 |
| 13.62 | 0.052 | 0.028 | 0.028 | 0.030 | 0.030 | 0.031 |
| 13.88 | 0.034 | 0.028 | 0.028 | 0.029 | 0.031 | 0.031 |
| 14.12 | 0.015 | 0.030 | 0.029 | 0.030 | 0.030 | 0.032 |
| 14.38 | 0.023 | 0.030 | 0.030 | 0.031 | 0.030 | 0.032 |
| 14.62 | 0.024 | 0.030 | 0.031 | 0.030 | 0.030 | 0.031 |
| 14.88 | 0.022 | 0.034 | 0.031 | 0.030 | 0.030 | 0.030 |
| 15.12 | 0.050 | 0.040 | 0.032 | 0.032 | 0.031 | 0.030 |
| 15.38 | 0.061 | 0.039 | 0.033 | 0.033 | 0.031 | 0.028 |
| 15.62 | 0.061 | 0.035 | 0.032 | 0.033 | 0.029 | 0.026 |
| 15.88 | 0.066 | 0.032 | 0.029 | 0.031 | 0.026 | 0.024 |
| 16.12 | 0.060 | 0.033 | 0.027 | 0.029 | 0.023 | 0.021 |
| 16.38 | 0.054 | 0.032 | 0.025 | 0.026 | 0.021 | 0.018 |
| 16.62 | 0.020 | 0.024 | 0.026 | 0.023 | 0.019 | 0.017 |
| 16.88 | 0.001 | 0.016 | 0.023 | 0.021 | 0.017 | 0.015 |
| 17.12 | 0.000 | 0.013 | 0.019 | 0.018 | 0.015 | 0.013 |
| 17.38 | 0.000 | 0.013 | 0.017 | 0.015 | 0.013 | 0.011 |
| 17.62 | 0.000 | 0.013 | 0.015 | 0.012 | 0.010 | 0.010 |
| 17.88 | 0.000 | 0.012 | 0.013 | 0.010 | 0.009 | 0.008 |
| 18.12 | 0.000 | 0.008 | 0.010 | 0.008 | 0.008 | 0.007 |
| 18.38 | 0.000 | 0.004 | 0.008 | 0.006 | 0.007 | 0.006 |
| 18.62 | 0.000 | 0.003 | 0.006 | 0.005 | 0.006 | 0.005 |
| 18.88 | 0.000 | 0.002 | 0.005 | 0.004 | 0.005 | 0.005 |

The spectrum of K in 1/THz, smoothed by a Gaussian of σ = 0.15 THz, up to 18.9 THz and without the empty rows:

| THz | Harmonic | 300 K | 525 K | 750 K | 1000 K | 1225 K |
| --- | --- | --- | --- | --- | --- | --- |
| 0.12 | 0.007 | 0.000 | 0.000 | 0.000 | 0.001 | 0.001 |
| 0.38 | 0.002 | 0.001 | 0.001 | 0.001 | 0.002 | 0.002 |
| 0.62 | 0.007 | 0.002 | 0.003 | 0.003 | 0.004 | 0.006 |
| 0.88 | 0.003 | 0.005 | 0.006 | 0.008 | 0.010 | 0.014 |
| 1.12 | 0.001 | 0.013 | 0.016 | 0.020 | 0.025 | 0.033 |
| 1.38 | 0.015 | 0.030 | 0.040 | 0.046 | 0.052 | 0.058 |
| 1.62 | 0.037 | 0.049 | 0.063 | 0.064 | 0.071 | 0.076 |
| 1.88 | 0.046 | 0.061 | 0.076 | 0.073 | 0.084 | 0.096 |
| 2.12 | 0.047 | 0.075 | 0.095 | 0.099 | 0.111 | 0.129 |
| 2.38 | 0.071 | 0.119 | 0.137 | 0.142 | 0.154 | 0.173 |
| 2.62 | 0.140 | 0.201 | 0.202 | 0.207 | 0.207 | 0.229 |
| 2.88 | 0.353 | 0.314 | 0.281 | 0.290 | 0.270 | 0.288 |
| 3.12 | 0.697 | 0.418 | 0.356 | 0.367 | 0.329 | 0.328 |
| 3.38 | 0.950 | 0.493 | 0.416 | 0.414 | 0.378 | 0.354 |
| 3.62 | 0.770 | 0.519 | 0.440 | 0.416 | 0.396 | 0.358 |
| 3.88 | 0.301 | 0.440 | 0.394 | 0.373 | 0.356 | 0.322 |
| 4.12 | 0.135 | 0.306 | 0.313 | 0.303 | 0.291 | 0.275 |
| 4.38 | 0.116 | 0.215 | 0.244 | 0.228 | 0.233 | 0.225 |
| 4.62 | 0.073 | 0.162 | 0.190 | 0.170 | 0.181 | 0.177 |
| 4.88 | 0.033 | 0.114 | 0.139 | 0.133 | 0.139 | 0.140 |
| 5.12 | 0.018 | 0.077 | 0.097 | 0.105 | 0.107 | 0.109 |
| 5.38 | 0.008 | 0.056 | 0.074 | 0.081 | 0.086 | 0.087 |
| 5.62 | 0.008 | 0.042 | 0.059 | 0.064 | 0.072 | 0.070 |
| 5.88 | 0.010 | 0.034 | 0.048 | 0.053 | 0.060 | 0.058 |
| 6.12 | 0.008 | 0.029 | 0.040 | 0.044 | 0.050 | 0.048 |
| 6.38 | 0.011 | 0.025 | 0.034 | 0.037 | 0.042 | 0.040 |
| 6.62 | 0.009 | 0.023 | 0.030 | 0.032 | 0.036 | 0.034 |
| 6.88 | 0.012 | 0.022 | 0.027 | 0.028 | 0.030 | 0.030 |
| 7.12 | 0.018 | 0.021 | 0.023 | 0.024 | 0.025 | 0.026 |
| 7.38 | 0.015 | 0.019 | 0.019 | 0.020 | 0.021 | 0.023 |
| 7.62 | 0.009 | 0.015 | 0.016 | 0.017 | 0.019 | 0.020 |
| 7.88 | 0.007 | 0.013 | 0.014 | 0.014 | 0.017 | 0.017 |
| 8.12 | 0.012 | 0.012 | 0.012 | 0.013 | 0.015 | 0.015 |
| 8.38 | 0.013 | 0.012 | 0.012 | 0.012 | 0.013 | 0.014 |
| 8.62 | 0.010 | 0.011 | 0.011 | 0.012 | 0.012 | 0.012 |
| 8.88 | 0.005 | 0.009 | 0.010 | 0.010 | 0.011 | 0.011 |
| 9.12 | 0.003 | 0.006 | 0.007 | 0.008 | 0.009 | 0.009 |
| 9.38 | 0.002 | 0.004 | 0.006 | 0.006 | 0.008 | 0.008 |
| 9.62 | 0.000 | 0.003 | 0.004 | 0.005 | 0.007 | 0.007 |
| 9.88 | 0.000 | 0.002 | 0.004 | 0.005 | 0.006 | 0.007 |
| 10.12 | 0.000 | 0.002 | 0.003 | 0.004 | 0.005 | 0.006 |
| 10.38 | 0.000 | 0.002 | 0.003 | 0.004 | 0.005 | 0.005 |
| 10.62 | 0.000 | 0.002 | 0.002 | 0.003 | 0.004 | 0.005 |
| 10.88 | 0.000 | 0.001 | 0.002 | 0.003 | 0.004 | 0.004 |
| 11.12 | 0.000 | 0.001 | 0.002 | 0.003 | 0.003 | 0.004 |
| 11.38 | 0.000 | 0.001 | 0.002 | 0.002 | 0.003 | 0.004 |
| 11.62 | 0.000 | 0.001 | 0.002 | 0.002 | 0.003 | 0.003 |
| 11.88 | 0.000 | 0.001 | 0.001 | 0.002 | 0.003 | 0.003 |
| 12.12 | 0.000 | 0.001 | 0.001 | 0.002 | 0.002 | 0.003 |
| 12.38 | 0.000 | 0.001 | 0.001 | 0.002 | 0.002 | 0.003 |
| 12.62 | 0.000 | 0.001 | 0.001 | 0.002 | 0.002 | 0.002 |
| 12.88 | 0.000 | 0.001 | 0.001 | 0.002 | 0.002 | 0.002 |
| 13.12 | 0.000 | 0.001 | 0.001 | 0.001 | 0.002 | 0.002 |
| 13.38 | 0.000 | 0.001 | 0.001 | 0.001 | 0.002 | 0.002 |
| 13.62 | 0.000 | 0.001 | 0.001 | 0.001 | 0.001 | 0.002 |
| 13.88 | 0.000 | 0.001 | 0.001 | 0.001 | 0.001 | 0.002 |
| 14.12 | 0.000 | 0.001 | 0.001 | 0.001 | 0.001 | 0.001 |
| 14.38 | 0.000 | 0.001 | 0.001 | 0.001 | 0.001 | 0.001 |
| 14.62 | 0.000 | 0.001 | 0.001 | 0.001 | 0.001 | 0.001 |
| 14.88 | 0.000 | 0.001 | 0.001 | 0.001 | 0.001 | 0.001 |
| 15.12 | 0.001 | 0.001 | 0.001 | 0.001 | 0.001 | 0.001 |
| 15.38 | 0.001 | 0.001 | 0.001 | 0.001 | 0.001 | 0.001 |
| 15.62 | 0.001 | 0.000 | 0.000 | 0.001 | 0.001 | 0.001 |
| 15.88 | 0.001 | 0.000 | 0.000 | 0.001 | 0.001 | 0.001 |
| 16.12 | 0.001 | 0.000 | 0.000 | 0.000 | 0.001 | 0.001 |
| 16.38 | 0.000 | 0.000 | 0.000 | 0.000 | 0.001 | 0.001 |
| 16.62 | 0.000 | 0.000 | 0.000 | 0.000 | 0.000 | 0.001 |

The spectrum of Mn in 1/THz, smoothed by a Gaussian of σ = 0.15 THz, up to 18.9 THz and without the empty rows:

| THz | Harmonic | 300 K | 525 K | 750 K | 1000 K | 1225 K |
| --- | --- | --- | --- | --- | --- | --- |
| 0.12 | 0.010 | 0.000 | 0.000 | 0.000 | 0.000 | 0.001 |
| 0.38 | 0.004 | 0.001 | 0.001 | 0.001 | 0.001 | 0.002 |
| 0.62 | 0.018 | 0.002 | 0.001 | 0.002 | 0.002 | 0.005 |
| 0.88 | 0.007 | 0.004 | 0.003 | 0.005 | 0.006 | 0.013 |
| 1.12 | 0.002 | 0.010 | 0.011 | 0.015 | 0.019 | 0.029 |
| 1.38 | 0.020 | 0.025 | 0.029 | 0.035 | 0.043 | 0.049 |
| 1.62 | 0.040 | 0.042 | 0.043 | 0.044 | 0.057 | 0.061 |
| 1.88 | 0.035 | 0.039 | 0.043 | 0.043 | 0.057 | 0.065 |
| 2.12 | 0.025 | 0.033 | 0.044 | 0.057 | 0.068 | 0.081 |
| 2.38 | 0.053 | 0.050 | 0.059 | 0.077 | 0.091 | 0.107 |
| 2.62 | 0.083 | 0.072 | 0.072 | 0.090 | 0.113 | 0.128 |
| 2.88 | 0.063 | 0.086 | 0.079 | 0.109 | 0.126 | 0.136 |
| 3.12 | 0.068 | 0.102 | 0.095 | 0.130 | 0.137 | 0.140 |
| 3.38 | 0.093 | 0.119 | 0.120 | 0.142 | 0.137 | 0.136 |
| 3.62 | 0.108 | 0.119 | 0.130 | 0.135 | 0.127 | 0.121 |
| 3.88 | 0.079 | 0.101 | 0.116 | 0.114 | 0.119 | 0.115 |
| 4.12 | 0.046 | 0.084 | 0.100 | 0.100 | 0.109 | 0.121 |
| 4.38 | 0.059 | 0.074 | 0.090 | 0.092 | 0.105 | 0.128 |
| 4.62 | 0.062 | 0.075 | 0.084 | 0.094 | 0.112 | 0.126 |
| 4.88 | 0.056 | 0.079 | 0.086 | 0.108 | 0.132 | 0.129 |
| 5.12 | 0.061 | 0.084 | 0.098 | 0.125 | 0.147 | 0.150 |
| 5.38 | 0.086 | 0.111 | 0.134 | 0.148 | 0.161 | 0.168 |
| 5.62 | 0.179 | 0.167 | 0.180 | 0.177 | 0.183 | 0.168 |
| 5.88 | 0.257 | 0.217 | 0.207 | 0.193 | 0.191 | 0.164 |
| 6.12 | 0.203 | 0.220 | 0.213 | 0.192 | 0.181 | 0.148 |
| 6.38 | 0.215 | 0.198 | 0.203 | 0.179 | 0.159 | 0.128 |
| 6.62 | 0.167 | 0.179 | 0.187 | 0.161 | 0.140 | 0.124 |
| 6.88 | 0.125 | 0.158 | 0.163 | 0.141 | 0.120 | 0.113 |
| 7.12 | 0.139 | 0.135 | 0.132 | 0.119 | 0.095 | 0.092 |
| 7.38 | 0.126 | 0.117 | 0.108 | 0.105 | 0.079 | 0.080 |
| 7.62 | 0.075 | 0.100 | 0.097 | 0.089 | 0.076 | 0.081 |
| 7.88 | 0.052 | 0.096 | 0.094 | 0.078 | 0.075 | 0.078 |
| 8.12 | 0.117 | 0.106 | 0.091 | 0.081 | 0.073 | 0.071 |
| 8.38 | 0.190 | 0.116 | 0.095 | 0.082 | 0.075 | 0.065 |
| 8.62 | 0.155 | 0.124 | 0.097 | 0.082 | 0.072 | 0.061 |
| 8.88 | 0.115 | 0.114 | 0.089 | 0.076 | 0.061 | 0.057 |
| 9.12 | 0.185 | 0.082 | 0.076 | 0.062 | 0.050 | 0.049 |
| 9.38 | 0.173 | 0.052 | 0.057 | 0.049 | 0.043 | 0.039 |
| 9.62 | 0.036 | 0.035 | 0.038 | 0.041 | 0.039 | 0.034 |
| 9.88 | 0.009 | 0.027 | 0.031 | 0.034 | 0.031 | 0.031 |
| 10.12 | 0.013 | 0.024 | 0.028 | 0.029 | 0.026 | 0.029 |
| 10.38 | 0.017 | 0.023 | 0.025 | 0.027 | 0.025 | 0.026 |
| 10.62 | 0.006 | 0.023 | 0.023 | 0.025 | 0.024 | 0.024 |
| 10.88 | 0.011 | 0.022 | 0.023 | 0.022 | 0.024 | 0.023 |
| 11.12 | 0.011 | 0.021 | 0.023 | 0.020 | 0.023 | 0.022 |
| 11.38 | 0.009 | 0.021 | 0.023 | 0.019 | 0.021 | 0.019 |
| 11.62 | 0.024 | 0.024 | 0.022 | 0.020 | 0.018 | 0.017 |
| 11.88 | 0.027 | 0.027 | 0.020 | 0.019 | 0.016 | 0.015 |
| 12.12 | 0.024 | 0.028 | 0.018 | 0.017 | 0.015 | 0.015 |
| 12.38 | 0.022 | 0.027 | 0.018 | 0.015 | 0.014 | 0.014 |
| 12.62 | 0.034 | 0.024 | 0.016 | 0.013 | 0.013 | 0.013 |
| 12.88 | 0.030 | 0.018 | 0.013 | 0.012 | 0.012 | 0.012 |
| 13.12 | 0.011 | 0.014 | 0.011 | 0.012 | 0.012 | 0.012 |
| 13.38 | 0.015 | 0.013 | 0.011 | 0.012 | 0.010 | 0.011 |
| 13.62 | 0.040 | 0.012 | 0.011 | 0.010 | 0.009 | 0.010 |
| 13.88 | 0.012 | 0.010 | 0.010 | 0.009 | 0.008 | 0.009 |
| 14.12 | 0.002 | 0.009 | 0.010 | 0.008 | 0.008 | 0.010 |
| 14.38 | 0.002 | 0.009 | 0.009 | 0.008 | 0.008 | 0.009 |
| 14.62 | 0.002 | 0.009 | 0.009 | 0.007 | 0.007 | 0.009 |
| 14.88 | 0.003 | 0.009 | 0.008 | 0.007 | 0.007 | 0.008 |
| 15.12 | 0.010 | 0.010 | 0.007 | 0.006 | 0.007 | 0.007 |
| 15.38 | 0.019 | 0.009 | 0.006 | 0.006 | 0.007 | 0.007 |
| 15.62 | 0.012 | 0.007 | 0.006 | 0.005 | 0.005 | 0.006 |
| 15.88 | 0.015 | 0.006 | 0.005 | 0.005 | 0.005 | 0.006 |
| 16.12 | 0.012 | 0.006 | 0.004 | 0.005 | 0.005 | 0.005 |
| 16.38 | 0.007 | 0.006 | 0.004 | 0.005 | 0.004 | 0.004 |
| 16.62 | 0.002 | 0.004 | 0.003 | 0.004 | 0.004 | 0.004 |
| 16.88 | 0.000 | 0.003 | 0.003 | 0.004 | 0.004 | 0.004 |
| 17.12 | 0.000 | 0.002 | 0.003 | 0.003 | 0.003 | 0.003 |
| 17.38 | 0.000 | 0.002 | 0.002 | 0.003 | 0.003 | 0.003 |
| 17.62 | 0.000 | 0.002 | 0.002 | 0.002 | 0.003 | 0.003 |
| 17.88 | 0.000 | 0.001 | 0.002 | 0.002 | 0.002 | 0.003 |
| 18.12 | 0.000 | 0.001 | 0.002 | 0.002 | 0.002 | 0.002 |
| 18.38 | 0.000 | 0.001 | 0.001 | 0.002 | 0.002 | 0.002 |
| 18.62 | 0.000 | 0.001 | 0.001 | 0.002 | 0.002 | 0.002 |
| 18.88 | 0.000 | 0.001 | 0.001 | 0.002 | 0.002 | 0.002 |

The spectrum of Co in 1/THz, smoothed by a Gaussian of σ = 0.15 THz, up to 18.9 THz and without the empty rows:

| THz | Harmonic | 300 K | 525 K | 750 K | 1000 K | 1225 K |
| --- | --- | --- | --- | --- | --- | --- |
| 0.12 | 0.011 | 0.000 | 0.000 | 0.000 | 0.000 | 0.001 |
| 0.38 | 0.002 | 0.000 | 0.001 | 0.001 | 0.001 | 0.002 |
| 0.62 | 0.007 | 0.001 | 0.002 | 0.002 | 0.003 | 0.006 |
| 0.88 | 0.003 | 0.003 | 0.004 | 0.006 | 0.009 | 0.015 |
| 1.12 | 0.002 | 0.009 | 0.014 | 0.018 | 0.025 | 0.034 |
| 1.38 | 0.022 | 0.025 | 0.034 | 0.042 | 0.052 | 0.058 |
| 1.62 | 0.042 | 0.040 | 0.048 | 0.054 | 0.064 | 0.070 |
| 1.88 | 0.035 | 0.041 | 0.046 | 0.050 | 0.060 | 0.078 |
| 2.12 | 0.037 | 0.040 | 0.047 | 0.057 | 0.071 | 0.102 |
| 2.38 | 0.069 | 0.055 | 0.057 | 0.076 | 0.092 | 0.127 |
| 2.62 | 0.081 | 0.075 | 0.068 | 0.095 | 0.112 | 0.143 |
| 2.88 | 0.064 | 0.085 | 0.083 | 0.108 | 0.131 | 0.150 |
| 3.12 | 0.061 | 0.094 | 0.103 | 0.123 | 0.140 | 0.146 |
| 3.38 | 0.097 | 0.108 | 0.116 | 0.134 | 0.141 | 0.137 |
| 3.62 | 0.119 | 0.116 | 0.119 | 0.139 | 0.135 | 0.127 |
| 3.88 | 0.069 | 0.104 | 0.109 | 0.129 | 0.117 | 0.117 |
| 4.12 | 0.037 | 0.084 | 0.094 | 0.108 | 0.108 | 0.114 |
| 4.38 | 0.060 | 0.074 | 0.088 | 0.099 | 0.109 | 0.118 |
| 4.62 | 0.085 | 0.072 | 0.092 | 0.101 | 0.111 | 0.125 |
| 4.88 | 0.075 | 0.077 | 0.099 | 0.110 | 0.118 | 0.126 |
| 5.12 | 0.075 | 0.084 | 0.106 | 0.115 | 0.127 | 0.129 |
| 5.38 | 0.069 | 0.096 | 0.124 | 0.125 | 0.138 | 0.138 |
| 5.62 | 0.090 | 0.123 | 0.149 | 0.143 | 0.144 | 0.141 |
| 5.88 | 0.129 | 0.154 | 0.165 | 0.157 | 0.150 | 0.138 |
| 6.12 | 0.166 | 0.172 | 0.177 | 0.166 | 0.155 | 0.134 |
| 6.38 | 0.197 | 0.184 | 0.179 | 0.166 | 0.155 | 0.128 |
| 6.62 | 0.127 | 0.183 | 0.170 | 0.158 | 0.153 | 0.116 |
| 6.88 | 0.166 | 0.171 | 0.157 | 0.150 | 0.143 | 0.101 |
| 7.12 | 0.176 | 0.166 | 0.149 | 0.142 | 0.124 | 0.092 |
| 7.38 | 0.148 | 0.163 | 0.145 | 0.127 | 0.101 | 0.084 |
| 7.62 | 0.126 | 0.140 | 0.130 | 0.105 | 0.083 | 0.077 |
| 7.88 | 0.098 | 0.118 | 0.110 | 0.086 | 0.075 | 0.073 |
| 8.12 | 0.167 | 0.119 | 0.100 | 0.085 | 0.074 | 0.068 |
| 8.38 | 0.223 | 0.128 | 0.098 | 0.085 | 0.073 | 0.063 |
| 8.62 | 0.207 | 0.135 | 0.094 | 0.078 | 0.069 | 0.058 |
| 8.88 | 0.131 | 0.117 | 0.085 | 0.068 | 0.059 | 0.050 |
| 9.12 | 0.111 | 0.080 | 0.074 | 0.055 | 0.049 | 0.043 |
| 9.38 | 0.115 | 0.051 | 0.060 | 0.044 | 0.042 | 0.038 |
| 9.62 | 0.028 | 0.036 | 0.044 | 0.038 | 0.038 | 0.034 |
| 9.88 | 0.004 | 0.029 | 0.035 | 0.035 | 0.034 | 0.031 |
| 10.12 | 0.007 | 0.026 | 0.031 | 0.031 | 0.030 | 0.028 |
| 10.38 | 0.014 | 0.024 | 0.030 | 0.027 | 0.028 | 0.026 |
| 10.62 | 0.017 | 0.025 | 0.031 | 0.024 | 0.026 | 0.024 |
| 10.88 | 0.016 | 0.026 | 0.030 | 0.022 | 0.024 | 0.022 |
| 11.12 | 0.011 | 0.024 | 0.027 | 0.020 | 0.021 | 0.021 |
| 11.38 | 0.009 | 0.022 | 0.024 | 0.019 | 0.019 | 0.020 |
| 11.62 | 0.010 | 0.023 | 0.022 | 0.018 | 0.018 | 0.018 |
| 11.88 | 0.009 | 0.023 | 0.018 | 0.017 | 0.017 | 0.017 |
| 12.12 | 0.024 | 0.021 | 0.015 | 0.015 | 0.015 | 0.017 |
| 12.38 | 0.036 | 0.020 | 0.013 | 0.013 | 0.013 | 0.016 |
| 12.62 | 0.041 | 0.019 | 0.013 | 0.012 | 0.012 | 0.015 |
| 12.88 | 0.028 | 0.018 | 0.011 | 0.012 | 0.012 | 0.014 |
| 13.12 | 0.013 | 0.016 | 0.011 | 0.012 | 0.012 | 0.015 |
| 13.38 | 0.023 | 0.014 | 0.011 | 0.013 | 0.011 | 0.015 |
| 13.62 | 0.054 | 0.012 | 0.011 | 0.012 | 0.012 | 0.013 |
| 13.88 | 0.029 | 0.012 | 0.010 | 0.011 | 0.011 | 0.013 |
| 14.12 | 0.007 | 0.012 | 0.010 | 0.011 | 0.011 | 0.013 |
| 14.38 | 0.005 | 0.012 | 0.010 | 0.011 | 0.010 | 0.013 |
| 14.62 | 0.009 | 0.011 | 0.009 | 0.011 | 0.009 | 0.012 |
| 14.88 | 0.010 | 0.011 | 0.008 | 0.010 | 0.008 | 0.011 |
| 15.12 | 0.017 | 0.011 | 0.007 | 0.009 | 0.007 | 0.010 |
| 15.38 | 0.021 | 0.010 | 0.007 | 0.008 | 0.007 | 0.009 |
| 15.62 | 0.019 | 0.008 | 0.007 | 0.007 | 0.006 | 0.008 |
| 15.88 | 0.017 | 0.006 | 0.006 | 0.006 | 0.005 | 0.007 |
| 16.12 | 0.009 | 0.005 | 0.005 | 0.006 | 0.005 | 0.006 |
| 16.38 | 0.006 | 0.004 | 0.004 | 0.005 | 0.005 | 0.006 |
| 16.62 | 0.002 | 0.004 | 0.004 | 0.005 | 0.004 | 0.006 |
| 16.88 | 0.000 | 0.003 | 0.003 | 0.004 | 0.004 | 0.005 |
| 17.12 | 0.000 | 0.002 | 0.003 | 0.004 | 0.004 | 0.004 |
| 17.38 | 0.000 | 0.002 | 0.002 | 0.004 | 0.003 | 0.004 |
| 17.62 | 0.000 | 0.001 | 0.002 | 0.003 | 0.003 | 0.004 |
| 17.88 | 0.000 | 0.001 | 0.002 | 0.003 | 0.002 | 0.003 |
| 18.12 | 0.000 | 0.001 | 0.002 | 0.002 | 0.002 | 0.003 |
| 18.38 | 0.000 | 0.001 | 0.002 | 0.002 | 0.002 | 0.003 |
| 18.62 | 0.000 | 0.001 | 0.001 | 0.002 | 0.002 | 0.003 |
| 18.88 | 0.000 | 0.001 | 0.001 | 0.002 | 0.002 | 0.002 |

The spectrum of Cu in 1/THz, smoothed by a Gaussian of σ = 0.15 THz, up to 18.9 THz and without the empty rows:

| THz | Harmonic | 300 K | 525 K | 750 K | 1000 K | 1225 K |
| --- | --- | --- | --- | --- | --- | --- |
| 0.12 | 0.011 | 0.000 | 0.001 | 0.001 | 0.001 | 0.002 |
| 0.38 | 0.001 | 0.001 | 0.001 | 0.001 | 0.002 | 0.004 |
| 0.62 | 0.002 | 0.002 | 0.003 | 0.003 | 0.005 | 0.009 |
| 0.88 | 0.001 | 0.006 | 0.007 | 0.009 | 0.012 | 0.021 |
| 1.12 | 0.001 | 0.014 | 0.021 | 0.025 | 0.033 | 0.051 |
| 1.38 | 0.022 | 0.038 | 0.056 | 0.058 | 0.072 | 0.090 |
| 1.62 | 0.055 | 0.063 | 0.080 | 0.077 | 0.097 | 0.109 |
| 1.88 | 0.054 | 0.068 | 0.079 | 0.077 | 0.105 | 0.122 |
| 2.12 | 0.047 | 0.066 | 0.084 | 0.094 | 0.124 | 0.159 |
| 2.38 | 0.073 | 0.078 | 0.104 | 0.121 | 0.145 | 0.188 |
| 2.62 | 0.082 | 0.103 | 0.125 | 0.149 | 0.156 | 0.183 |
| 2.88 | 0.077 | 0.126 | 0.134 | 0.166 | 0.162 | 0.165 |
| 3.12 | 0.113 | 0.138 | 0.140 | 0.160 | 0.160 | 0.146 |
| 3.38 | 0.135 | 0.136 | 0.140 | 0.147 | 0.145 | 0.133 |
| 3.62 | 0.124 | 0.126 | 0.129 | 0.132 | 0.125 | 0.121 |
| 3.88 | 0.075 | 0.111 | 0.115 | 0.119 | 0.120 | 0.110 |
| 4.12 | 0.083 | 0.099 | 0.113 | 0.109 | 0.125 | 0.109 |
| 4.38 | 0.106 | 0.102 | 0.128 | 0.110 | 0.122 | 0.119 |
| 4.62 | 0.095 | 0.112 | 0.138 | 0.114 | 0.117 | 0.122 |
| 4.88 | 0.100 | 0.120 | 0.132 | 0.118 | 0.119 | 0.114 |
| 5.12 | 0.091 | 0.128 | 0.125 | 0.121 | 0.122 | 0.112 |
| 5.38 | 0.077 | 0.129 | 0.122 | 0.118 | 0.117 | 0.112 |
| 5.62 | 0.105 | 0.130 | 0.121 | 0.120 | 0.108 | 0.109 |
| 5.88 | 0.138 | 0.130 | 0.121 | 0.124 | 0.108 | 0.102 |
| 6.12 | 0.138 | 0.130 | 0.122 | 0.124 | 0.114 | 0.101 |
| 6.38 | 0.171 | 0.138 | 0.124 | 0.120 | 0.115 | 0.101 |
| 6.62 | 0.136 | 0.144 | 0.121 | 0.121 | 0.112 | 0.099 |
| 6.88 | 0.143 | 0.145 | 0.122 | 0.119 | 0.107 | 0.093 |
| 7.12 | 0.169 | 0.143 | 0.120 | 0.110 | 0.095 | 0.083 |
| 7.38 | 0.192 | 0.135 | 0.107 | 0.095 | 0.080 | 0.072 |
| 7.62 | 0.168 | 0.114 | 0.090 | 0.078 | 0.070 | 0.062 |
| 7.88 | 0.112 | 0.092 | 0.075 | 0.066 | 0.063 | 0.057 |
| 8.12 | 0.155 | 0.087 | 0.064 | 0.058 | 0.057 | 0.052 |
| 8.38 | 0.153 | 0.089 | 0.059 | 0.055 | 0.054 | 0.045 |
| 8.62 | 0.143 | 0.085 | 0.060 | 0.052 | 0.049 | 0.039 |
| 8.88 | 0.107 | 0.069 | 0.055 | 0.045 | 0.043 | 0.036 |
| 9.12 | 0.050 | 0.049 | 0.042 | 0.035 | 0.033 | 0.031 |
| 9.38 | 0.034 | 0.031 | 0.029 | 0.027 | 0.025 | 0.027 |
| 9.62 | 0.010 | 0.020 | 0.022 | 0.021 | 0.022 | 0.023 |
| 9.88 | 0.001 | 0.015 | 0.018 | 0.017 | 0.020 | 0.020 |
| 10.12 | 0.000 | 0.013 | 0.016 | 0.015 | 0.017 | 0.019 |
| 10.38 | 0.001 | 0.012 | 0.013 | 0.014 | 0.015 | 0.018 |
| 10.62 | 0.005 | 0.012 | 0.012 | 0.014 | 0.015 | 0.017 |
| 10.88 | 0.006 | 0.011 | 0.012 | 0.014 | 0.015 | 0.015 |
| 11.12 | 0.004 | 0.010 | 0.012 | 0.014 | 0.014 | 0.014 |
| 11.38 | 0.004 | 0.009 | 0.012 | 0.015 | 0.013 | 0.014 |
| 11.62 | 0.007 | 0.009 | 0.013 | 0.014 | 0.014 | 0.014 |
| 11.88 | 0.003 | 0.010 | 0.015 | 0.015 | 0.014 | 0.014 |
| 12.12 | 0.004 | 0.009 | 0.016 | 0.016 | 0.014 | 0.014 |
| 12.38 | 0.013 | 0.009 | 0.016 | 0.017 | 0.015 | 0.015 |
| 12.62 | 0.025 | 0.009 | 0.017 | 0.018 | 0.016 | 0.016 |
| 12.88 | 0.020 | 0.010 | 0.017 | 0.018 | 0.016 | 0.016 |
| 13.12 | 0.007 | 0.011 | 0.016 | 0.018 | 0.016 | 0.015 |
| 13.38 | 0.011 | 0.013 | 0.014 | 0.018 | 0.015 | 0.015 |
| 13.62 | 0.012 | 0.014 | 0.014 | 0.017 | 0.014 | 0.016 |
| 13.88 | 0.006 | 0.015 | 0.014 | 0.015 | 0.015 | 0.016 |
| 14.12 | 0.009 | 0.016 | 0.014 | 0.015 | 0.015 | 0.015 |
| 14.38 | 0.043 | 0.016 | 0.014 | 0.016 | 0.013 | 0.015 |
| 14.62 | 0.036 | 0.015 | 0.014 | 0.015 | 0.013 | 0.014 |
| 14.88 | 0.017 | 0.015 | 0.014 | 0.014 | 0.014 | 0.014 |
| 15.12 | 0.051 | 0.015 | 0.013 | 0.014 | 0.013 | 0.014 |
| 15.38 | 0.041 | 0.013 | 0.012 | 0.014 | 0.012 | 0.014 |
| 15.62 | 0.017 | 0.012 | 0.010 | 0.015 | 0.011 | 0.014 |
| 15.88 | 0.025 | 0.010 | 0.009 | 0.014 | 0.011 | 0.014 |
| 16.12 | 0.028 | 0.011 | 0.009 | 0.014 | 0.012 | 0.014 |
| 16.38 | 0.027 | 0.011 | 0.009 | 0.016 | 0.013 | 0.014 |
| 16.62 | 0.015 | 0.011 | 0.010 | 0.017 | 0.014 | 0.015 |
| 16.88 | 0.001 | 0.012 | 0.011 | 0.018 | 0.016 | 0.014 |
| 17.12 | 0.000 | 0.019 | 0.013 | 0.020 | 0.017 | 0.013 |
| 17.38 | 0.000 | 0.026 | 0.017 | 0.020 | 0.016 | 0.014 |
| 17.62 | 0.000 | 0.029 | 0.021 | 0.019 | 0.015 | 0.013 |
| 17.88 | 0.000 | 0.028 | 0.022 | 0.015 | 0.013 | 0.010 |
| 18.12 | 0.000 | 0.017 | 0.018 | 0.011 | 0.011 | 0.008 |
| 18.38 | 0.000 | 0.007 | 0.017 | 0.008 | 0.009 | 0.006 |
| 18.62 | 0.000 | 0.003 | 0.015 | 0.006 | 0.008 | 0.005 |
| 18.88 | 0.000 | 0.002 | 0.011 | 0.004 | 0.006 | 0.005 |

The spectrum of Zn in 1/THz, smoothed by a Gaussian of σ = 0.15 THz, up to 18.9 THz and without the empty rows:

| THz | Harmonic | 300 K | 525 K | 750 K | 1000 K | 1225 K |
| --- | --- | --- | --- | --- | --- | --- |
| 0.12 | 0.012 | 0.000 | 0.000 | 0.001 | 0.001 | 0.001 |
| 0.38 | 0.005 | 0.001 | 0.001 | 0.002 | 0.002 | 0.004 |
| 0.62 | 0.020 | 0.003 | 0.003 | 0.004 | 0.006 | 0.010 |
| 0.88 | 0.008 | 0.007 | 0.008 | 0.010 | 0.015 | 0.022 |
| 1.12 | 0.002 | 0.018 | 0.024 | 0.031 | 0.041 | 0.047 |
| 1.38 | 0.026 | 0.040 | 0.058 | 0.075 | 0.084 | 0.084 |
| 1.62 | 0.050 | 0.057 | 0.084 | 0.103 | 0.107 | 0.112 |
| 1.88 | 0.056 | 0.055 | 0.093 | 0.101 | 0.112 | 0.133 |
| 2.12 | 0.050 | 0.058 | 0.104 | 0.110 | 0.137 | 0.160 |
| 2.38 | 0.076 | 0.084 | 0.124 | 0.132 | 0.172 | 0.190 |
| 2.62 | 0.091 | 0.115 | 0.136 | 0.157 | 0.190 | 0.209 |
| 2.88 | 0.080 | 0.131 | 0.137 | 0.181 | 0.186 | 0.194 |
| 3.12 | 0.095 | 0.138 | 0.144 | 0.183 | 0.174 | 0.171 |
| 3.38 | 0.115 | 0.136 | 0.145 | 0.168 | 0.165 | 0.157 |
| 3.62 | 0.130 | 0.125 | 0.134 | 0.153 | 0.151 | 0.138 |
| 3.88 | 0.079 | 0.114 | 0.126 | 0.135 | 0.127 | 0.121 |
| 4.12 | 0.055 | 0.104 | 0.124 | 0.127 | 0.122 | 0.120 |
| 4.38 | 0.084 | 0.103 | 0.129 | 0.125 | 0.133 | 0.123 |
| 4.62 | 0.103 | 0.113 | 0.135 | 0.131 | 0.141 | 0.127 |
| 4.88 | 0.123 | 0.135 | 0.139 | 0.146 | 0.149 | 0.133 |
| 5.12 | 0.149 | 0.165 | 0.147 | 0.156 | 0.149 | 0.131 |
| 5.38 | 0.156 | 0.186 | 0.169 | 0.156 | 0.145 | 0.129 |
| 5.62 | 0.258 | 0.206 | 0.183 | 0.150 | 0.139 | 0.126 |
| 5.88 | 0.313 | 0.215 | 0.170 | 0.145 | 0.126 | 0.112 |
| 6.12 | 0.200 | 0.188 | 0.145 | 0.130 | 0.113 | 0.100 |
| 6.38 | 0.144 | 0.151 | 0.124 | 0.111 | 0.101 | 0.091 |
| 6.62 | 0.090 | 0.125 | 0.114 | 0.102 | 0.092 | 0.081 |
| 6.88 | 0.101 | 0.109 | 0.111 | 0.091 | 0.080 | 0.072 |
| 7.12 | 0.132 | 0.107 | 0.100 | 0.076 | 0.066 | 0.064 |
| 7.38 | 0.118 | 0.103 | 0.080 | 0.066 | 0.056 | 0.055 |
| 7.62 | 0.109 | 0.089 | 0.066 | 0.058 | 0.048 | 0.050 |
| 7.88 | 0.101 | 0.078 | 0.059 | 0.051 | 0.046 | 0.047 |
| 8.12 | 0.167 | 0.080 | 0.058 | 0.051 | 0.047 | 0.045 |
| 8.38 | 0.160 | 0.090 | 0.060 | 0.052 | 0.045 | 0.044 |
| 8.62 | 0.114 | 0.085 | 0.060 | 0.046 | 0.040 | 0.042 |
| 8.88 | 0.058 | 0.063 | 0.052 | 0.038 | 0.037 | 0.037 |
| 9.12 | 0.035 | 0.043 | 0.038 | 0.030 | 0.031 | 0.032 |
| 9.38 | 0.035 | 0.028 | 0.028 | 0.024 | 0.023 | 0.027 |
| 9.62 | 0.008 | 0.019 | 0.020 | 0.019 | 0.019 | 0.023 |
| 9.88 | 0.001 | 0.015 | 0.015 | 0.016 | 0.016 | 0.020 |
| 10.12 | 0.003 | 0.014 | 0.013 | 0.014 | 0.015 | 0.017 |
| 10.38 | 0.006 | 0.014 | 0.012 | 0.012 | 0.014 | 0.016 |
| 10.62 | 0.012 | 0.015 | 0.012 | 0.011 | 0.014 | 0.015 |
| 10.88 | 0.016 | 0.015 | 0.011 | 0.011 | 0.013 | 0.015 |
| 11.12 | 0.009 | 0.016 | 0.011 | 0.011 | 0.012 | 0.015 |
| 11.38 | 0.006 | 0.017 | 0.011 | 0.011 | 0.012 | 0.015 |
| 11.62 | 0.014 | 0.019 | 0.011 | 0.011 | 0.012 | 0.015 |
| 11.88 | 0.010 | 0.020 | 0.011 | 0.011 | 0.012 | 0.015 |
| 12.12 | 0.019 | 0.019 | 0.012 | 0.011 | 0.012 | 0.014 |
| 12.38 | 0.022 | 0.017 | 0.013 | 0.012 | 0.011 | 0.013 |
| 12.62 | 0.021 | 0.014 | 0.014 | 0.012 | 0.012 | 0.013 |
| 12.88 | 0.042 | 0.013 | 0.015 | 0.012 | 0.012 | 0.013 |
| 13.12 | 0.024 | 0.012 | 0.014 | 0.012 | 0.011 | 0.013 |
| 13.38 | 0.010 | 0.010 | 0.012 | 0.011 | 0.012 | 0.013 |
| 13.62 | 0.006 | 0.009 | 0.010 | 0.011 | 0.011 | 0.013 |
| 13.88 | 0.005 | 0.008 | 0.009 | 0.011 | 0.011 | 0.013 |
| 14.12 | 0.004 | 0.008 | 0.009 | 0.012 | 0.011 | 0.013 |
| 14.38 | 0.005 | 0.007 | 0.008 | 0.012 | 0.010 | 0.012 |
| 14.62 | 0.004 | 0.006 | 0.008 | 0.011 | 0.010 | 0.011 |
| 14.88 | 0.003 | 0.006 | 0.008 | 0.010 | 0.010 | 0.010 |
| 15.12 | 0.005 | 0.007 | 0.008 | 0.010 | 0.010 | 0.011 |
| 15.38 | 0.006 | 0.006 | 0.008 | 0.010 | 0.010 | 0.010 |
| 15.62 | 0.007 | 0.005 | 0.007 | 0.011 | 0.009 | 0.009 |
| 15.88 | 0.010 | 0.004 | 0.007 | 0.010 | 0.008 | 0.009 |
| 16.12 | 0.007 | 0.004 | 0.007 | 0.009 | 0.008 | 0.008 |
| 16.38 | 0.004 | 0.004 | 0.007 | 0.009 | 0.008 | 0.008 |
| 16.62 | 0.001 | 0.003 | 0.009 | 0.008 | 0.008 | 0.008 |
| 16.88 | 0.000 | 0.002 | 0.010 | 0.007 | 0.007 | 0.007 |
| 17.12 | 0.000 | 0.002 | 0.009 | 0.006 | 0.006 | 0.006 |
| 17.38 | 0.000 | 0.002 | 0.009 | 0.005 | 0.005 | 0.005 |
| 17.62 | 0.000 | 0.001 | 0.007 | 0.004 | 0.004 | 0.005 |
| 17.88 | 0.000 | 0.001 | 0.005 | 0.003 | 0.004 | 0.004 |
| 18.12 | 0.000 | 0.001 | 0.003 | 0.003 | 0.003 | 0.004 |
| 18.38 | 0.000 | 0.001 | 0.002 | 0.002 | 0.002 | 0.003 |
| 18.62 | 0.000 | 0.001 | 0.002 | 0.002 | 0.002 | 0.003 |
| 18.88 | 0.000 | 0.001 | 0.002 | 0.002 | 0.002 | 0.002 |

The spectrum of Pt in 1/THz, smoothed by a Gaussian of σ = 0.15 THz, up to 18.9 THz and without the empty rows:

| THz | Harmonic | 300 K | 525 K | 750 K | 1000 K | 1225 K |
| --- | --- | --- | --- | --- | --- | --- |
| 0.12 | 0.035 | 0.001 | 0.001 | 0.002 | 0.006 | 0.005 |
| 0.38 | 0.004 | 0.002 | 0.004 | 0.005 | 0.012 | 0.014 |
| 0.62 | 0.010 | 0.007 | 0.011 | 0.011 | 0.024 | 0.033 |
| 0.88 | 0.004 | 0.017 | 0.029 | 0.031 | 0.059 | 0.086 |
| 1.12 | 0.003 | 0.058 | 0.106 | 0.120 | 0.172 | 0.216 |
| 1.38 | 0.067 | 0.168 | 0.271 | 0.309 | 0.331 | 0.353 |
| 1.62 | 0.244 | 0.266 | 0.376 | 0.395 | 0.389 | 0.386 |
| 1.88 | 0.228 | 0.275 | 0.375 | 0.348 | 0.378 | 0.364 |
| 2.12 | 0.188 | 0.280 | 0.353 | 0.343 | 0.374 | 0.327 |
| 2.38 | 0.314 | 0.326 | 0.296 | 0.332 | 0.308 | 0.264 |
| 2.62 | 0.314 | 0.333 | 0.230 | 0.260 | 0.205 | 0.197 |
| 2.88 | 0.251 | 0.260 | 0.171 | 0.174 | 0.139 | 0.148 |
| 3.12 | 0.288 | 0.190 | 0.126 | 0.130 | 0.112 | 0.119 |
| 3.38 | 0.241 | 0.153 | 0.112 | 0.114 | 0.101 | 0.095 |
| 3.62 | 0.141 | 0.125 | 0.110 | 0.106 | 0.093 | 0.083 |
| 3.88 | 0.124 | 0.109 | 0.100 | 0.096 | 0.085 | 0.080 |
| 4.12 | 0.195 | 0.107 | 0.093 | 0.083 | 0.082 | 0.080 |
| 4.38 | 0.264 | 0.109 | 0.096 | 0.076 | 0.076 | 0.078 |
| 4.62 | 0.193 | 0.110 | 0.087 | 0.071 | 0.069 | 0.066 |
| 4.88 | 0.133 | 0.103 | 0.069 | 0.066 | 0.063 | 0.056 |
| 5.12 | 0.146 | 0.090 | 0.059 | 0.057 | 0.053 | 0.053 |
| 5.38 | 0.073 | 0.080 | 0.055 | 0.050 | 0.047 | 0.049 |
| 5.62 | 0.040 | 0.071 | 0.050 | 0.045 | 0.045 | 0.046 |
| 5.88 | 0.038 | 0.060 | 0.049 | 0.041 | 0.044 | 0.046 |
| 6.12 | 0.023 | 0.054 | 0.052 | 0.042 | 0.044 | 0.047 |
| 6.38 | 0.026 | 0.059 | 0.054 | 0.048 | 0.047 | 0.050 |
| 6.62 | 0.020 | 0.064 | 0.059 | 0.057 | 0.053 | 0.051 |
| 6.88 | 0.024 | 0.058 | 0.061 | 0.059 | 0.051 | 0.050 |
| 7.12 | 0.022 | 0.044 | 0.054 | 0.046 | 0.041 | 0.044 |
| 7.38 | 0.016 | 0.031 | 0.040 | 0.032 | 0.031 | 0.032 |
| 7.62 | 0.017 | 0.023 | 0.026 | 0.023 | 0.023 | 0.022 |
| 7.88 | 0.020 | 0.018 | 0.018 | 0.018 | 0.017 | 0.018 |
| 8.12 | 0.030 | 0.017 | 0.014 | 0.016 | 0.013 | 0.015 |
| 8.38 | 0.030 | 0.016 | 0.012 | 0.013 | 0.011 | 0.012 |
| 8.62 | 0.021 | 0.014 | 0.009 | 0.010 | 0.010 | 0.011 |
| 8.88 | 0.013 | 0.011 | 0.008 | 0.008 | 0.008 | 0.011 |
| 9.12 | 0.008 | 0.008 | 0.007 | 0.007 | 0.008 | 0.010 |
| 9.38 | 0.007 | 0.007 | 0.006 | 0.007 | 0.007 | 0.010 |
| 9.62 | 0.002 | 0.006 | 0.005 | 0.007 | 0.007 | 0.009 |
| 9.88 | 0.000 | 0.005 | 0.005 | 0.007 | 0.007 | 0.008 |
| 10.12 | 0.001 | 0.005 | 0.005 | 0.007 | 0.006 | 0.008 |
| 10.38 | 0.002 | 0.005 | 0.004 | 0.006 | 0.006 | 0.008 |
| 10.62 | 0.003 | 0.006 | 0.005 | 0.006 | 0.006 | 0.008 |
| 10.88 | 0.005 | 0.006 | 0.005 | 0.006 | 0.006 | 0.007 |
| 11.12 | 0.005 | 0.005 | 0.006 | 0.006 | 0.007 | 0.008 |
| 11.38 | 0.007 | 0.005 | 0.007 | 0.006 | 0.007 | 0.009 |
| 11.62 | 0.008 | 0.006 | 0.007 | 0.006 | 0.007 | 0.009 |
| 11.88 | 0.006 | 0.006 | 0.007 | 0.006 | 0.008 | 0.010 |
| 12.12 | 0.002 | 0.006 | 0.008 | 0.007 | 0.008 | 0.010 |
| 12.38 | 0.003 | 0.006 | 0.007 | 0.007 | 0.009 | 0.011 |
| 12.62 | 0.003 | 0.006 | 0.007 | 0.008 | 0.009 | 0.012 |
| 12.88 | 0.003 | 0.006 | 0.008 | 0.008 | 0.009 | 0.012 |
| 13.12 | 0.006 | 0.007 | 0.008 | 0.008 | 0.010 | 0.012 |
| 13.38 | 0.004 | 0.008 | 0.008 | 0.008 | 0.010 | 0.013 |
| 13.62 | 0.009 | 0.008 | 0.009 | 0.008 | 0.011 | 0.015 |
| 13.88 | 0.009 | 0.009 | 0.009 | 0.009 | 0.012 | 0.015 |
| 14.12 | 0.003 | 0.009 | 0.009 | 0.010 | 0.013 | 0.015 |
| 14.38 | 0.004 | 0.007 | 0.009 | 0.010 | 0.015 | 0.015 |
| 14.62 | 0.003 | 0.007 | 0.010 | 0.011 | 0.017 | 0.015 |
| 14.88 | 0.003 | 0.007 | 0.011 | 0.013 | 0.019 | 0.016 |
| 15.12 | 0.007 | 0.008 | 0.015 | 0.018 | 0.020 | 0.016 |
| 15.38 | 0.006 | 0.009 | 0.022 | 0.022 | 0.020 | 0.015 |
| 15.62 | 0.010 | 0.010 | 0.024 | 0.022 | 0.018 | 0.014 |
| 15.88 | 0.018 | 0.014 | 0.021 | 0.019 | 0.016 | 0.012 |
| 16.12 | 0.014 | 0.021 | 0.017 | 0.017 | 0.014 | 0.009 |
| 16.38 | 0.005 | 0.023 | 0.017 | 0.015 | 0.010 | 0.007 |
| 16.62 | 0.001 | 0.017 | 0.017 | 0.012 | 0.007 | 0.006 |
| 16.88 | 0.000 | 0.009 | 0.014 | 0.009 | 0.006 | 0.005 |
| 17.12 | 0.000 | 0.004 | 0.009 | 0.007 | 0.004 | 0.004 |
| 17.38 | 0.000 | 0.003 | 0.006 | 0.004 | 0.003 | 0.003 |
| 17.62 | 0.000 | 0.002 | 0.004 | 0.003 | 0.003 | 0.003 |
| 17.88 | 0.000 | 0.002 | 0.003 | 0.002 | 0.002 | 0.002 |
| 18.12 | 0.000 | 0.001 | 0.002 | 0.002 | 0.002 | 0.002 |
| 18.38 | 0.000 | 0.001 | 0.002 | 0.002 | 0.002 | 0.002 |
| 18.62 | 0.000 | 0.001 | 0.001 | 0.001 | 0.001 | 0.001 |
| 18.88 | 0.000 | 0.001 | 0.001 | 0.001 | 0.001 | 0.001 |

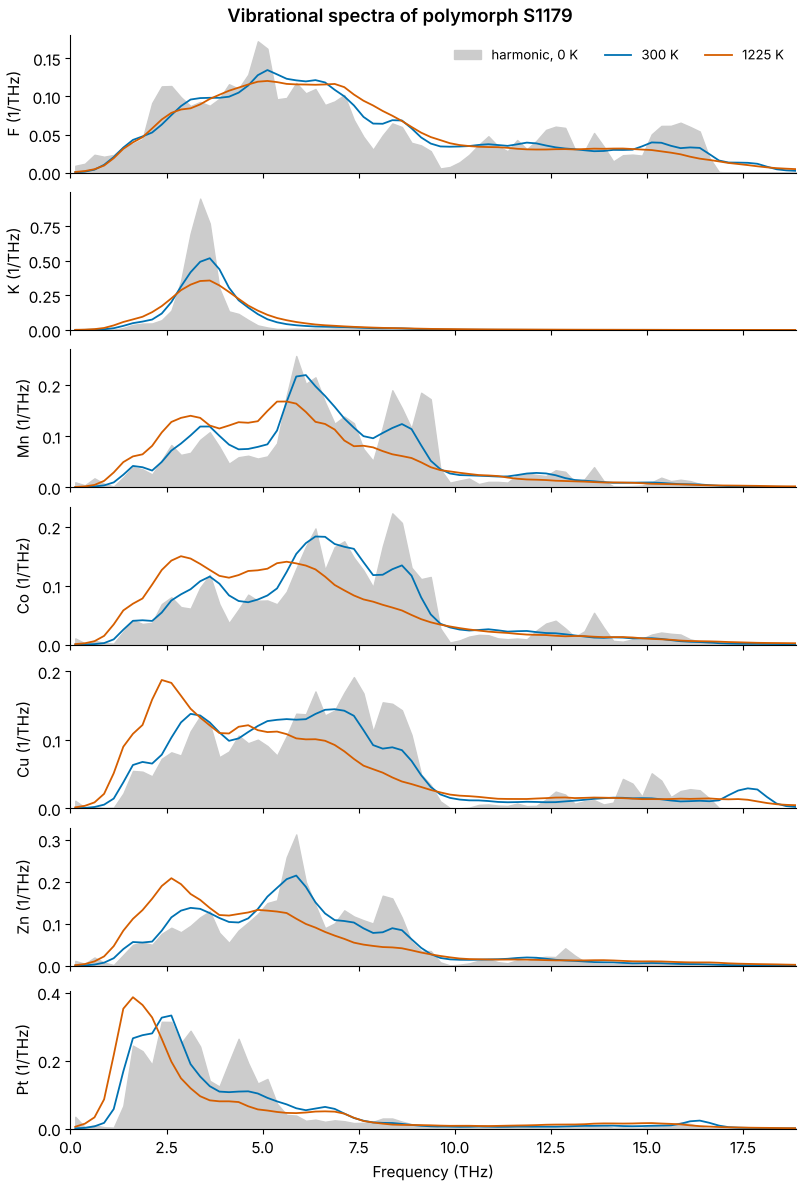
Each element's vibrational spectrum in polymorph S1179, from its velocities at 300 and 1225 K, over the harmonic spectrum of the same box at 0 K (grey). Each curve has an area of 1.

Each element's mean frequency is the first moment of its spectrum before smoothing, from 0.2 THz to a quarter above the highest harmonic mode. Broad tails count in it, so it can rise while the peaks fall. The table has it in THz, with the error from the scatter between parts of the run, and its change from the harmonic one.

| Element | Harmonic | 300 K | 525 K | 750 K | 1000 K | 1225 K |
| --- | --- | --- | --- | --- | --- | --- |
| F | 7.28 | 7.50 ± 0.06 (+3.0%) | 7.57 ± 0.01 (+3.9%) | 7.55 ± 0.04 (+3.7%) | 7.47 ± 0.04 (+2.6%) | 7.39 ± 0.04 (+1.5%) |
| K | 3.53 | 3.82 ± 0.01 (+8.3%) | 3.91 ± 0.01 (+10.9%) | 3.94 ± 0.02 (+11.8%) | 3.99 ± 0.01 (+13.2%) | 3.97 ± 0.01 (+12.5%) |
| Mn | 6.88 | 6.65 ± 0.03 (−3.4%) | 6.45 ± 0.04 (−6.3%) | 6.22 ± 0.04 (−9.6%) | 6.00 ± 0.06 (−12.8%) | 5.90 ± 0.08 (−14.3%) |
| Co | 7.06 | 6.73 ± 0.04 (−4.6%) | 6.51 ± 0.05 (−7.7%) | 6.25 ± 0.02 (−11.4%) | 6.04 ± 0.06 (−14.4%) | 5.90 ± 0.03 (−16.4%) |
| Cu | 6.77 | 6.52 ± 0.08 (−3.7%) | 6.36 ± 0.04 (−6.0%) | 6.26 ± 0.06 (−7.5%) | 5.99 ± 0.03 (−11.5%) | 5.77 ± 0.07 (−14.7%) |
| Zn | 6.11 | 5.89 ± 0.04 (−3.5%) | 5.70 ± 0.03 (−6.8%) | 5.45 ± 0.01 (−10.8%) | 5.29 ± 0.07 (−13.4%) | 5.30 ± 0.05 (−13.2%) |
| Pt | 3.91 | 4.18 ± 0.04 (+6.9%) | 4.15 ± 0.03 (+6.3%) | 4.03 ± 0.08 (+3.2%) | 3.95 ± 0.06 (+1.2%) | 3.93 ± 0.07 (+0.5%) |

In the heating the potential warned, for 3% of the configurations, that its answers are less reliable.

In the runs beside the melt the potential warned, for 3% of the configurations, that its answers are less reliable.

In the runs at fixed temperatures the potential warned, for 2% of the configurations, that its answers are less reliable.

## The melt of K8MnZn2Co2Cu2PtF24

Classical molecular dynamics of the melt in a learned interatomic potential, with diffusion from mean squared displacements and viscosity from the Green–Kubo relation. A melt has no memory of a polymorph, so this holds for the composition. The box holds 320 atoms for 82 ps, so the melt cannot part into two liquids or lose a gas as a real one might, and diffusion in so small a box is somewhat too slow. The nuclei are classical, and the potential has no explicit electrons.

A box of 320 atoms was melted at 1840 K and drawn out into a cube. Copies were run at 1.05, 1.2 and 1.35 times 1320 K, from which a slab of polymorph S1179 showed signs of melting beside its melt in the runs on the crystal. The melting point may lie well below that. Each settled for 12 ps and was measured for 20 ps at zero pressure, and then ran for 50 ps at its mean volume with a weak thermostat. The time step was 2 fs.

A run is left out if it swelled to over 2.5 times the volume of the crystal at rest, as when something boils off, or if its volume drifted steadily by over 6% from the first three tenths of the measured stretch to the last three. So is any run hotter than one that swelled.

| T (K) | Volume over the crystal's | Drift (%) | Kept |
| --- | --- | --- | --- |
| 1390 | 1.56 ± 0.03 | 1.6 | yes |
| 1580 | 1.72 ± 0.01 | 0.6 | yes |
| 1780 | 1.83 ± 0.07 | -6.6 | no |

### Density and heat capacity

The enthalpy is measured from the crystal at rest, whose volume is 13.65 Å³ per atom. Errors are from five blocks, and are doubled, since a melt's blocks are correlated. The density is 1.66054 × 34.862/V, where 34.862 is the mean atomic mass.

| T set (K) | T found (K) | Enthalpy (meV/atom) | V (Å³/atom) | Density (g/cm³) |
| --- | --- | --- | --- | --- |
| 1390 | 1398 | 522.5 ± 10.1 | 21.36 ± 0.41 | 2.710 ± 0.052 |
| 1580 | 1575 | 587.5 ± 4.6 | 23.44 ± 0.20 | 2.469 ± 0.021 |

A melt that is still settling, or boiling, shows a drift. These are successive tenths of each measured stretch, as the enthalpy and V.

| Tenth | 1390 K | 1580 K |
| --- | --- | --- |
| 1 | 503.1, 21.54 | 574.5, 22.41 |
| 2 | 511.4, 20.85 | 586.7, 23.92 |
| 3 | 506.0, 21.45 | 592.4, 24.12 |
| 4 | 522.3, 20.90 | 594.3, 23.20 |
| 5 | 529.2, 21.03 | 589.5, 23.78 |
| 6 | 525.2, 20.89 | 592.2, 22.93 |
| 7 | 532.2, 22.08 | 581.3, 23.24 |
| 8 | 533.4, 22.22 | 587.3, 23.49 |
| 9 | 529.5, 21.36 | 598.3, 23.41 |
| 10 | 532.9, 21.30 | 578.9, 23.96 |

A straight line's slope is Σ (T − T̄) y / Σ (T − T̄)², with the temperatures found, and its error is from the points' errors or their scatter, whichever is larger. With y = ln V the expansion is 8.23/15664 = 525 ± 119 × 10⁻⁶/K, and with y the enthalpy the heat capacity is 5753/15664 = 0.3673 meV/K per atom, or 4.26 ± 0.72 k.

### Structure

g(r) is the density of one element's atoms at a distance r from another's, over their mean density. It was gathered in steps of 0.05 Å, and is printed in steps of 0.1 Å from the first that isn't empty.

At 1390 K:

| r (Å) | F–F | F–K | F–Mn | F–Co | F–Cu | F–Zn | F–Pt | K–K | K–Mn | K–Co | K–Cu | K–Zn | K–Pt | Mn–Mn | Mn–Co | Mn–Cu | Mn–Zn | Mn–Pt | Co–Co | Co–Cu | Co–Zn | Co–Pt | Cu–Cu | Cu–Zn | Cu–Pt | Zn–Zn | Zn–Pt | Pt–Pt |
| --- | --- | --- | --- | --- | --- | --- | --- | --- | --- | --- | --- | --- | --- | --- | --- | --- | --- | --- | --- | --- | --- | --- | --- | --- | --- | --- | --- | --- |
| 1.55 | 0 | 0 | 0 | 0 | 0.01 | 0.01 | 0 | 0 | 0 | 0 | 0 | 0 | 0 | 0 | 0 | 0 | 0 | 0 | 0 | 0 | 0 | 0 | 0 | 0 | 0 | 0 | 0 | 0 |
| 1.65 | 0 | 0 | 0.19 | 0.13 | 0.72 | 0.43 | 0 | 0 | 0 | 0 | 0 | 0 | 0 | 0 | 0 | 0 | 0 | 0 | 0 | 0 | 0 | 0 | 0 | 0 | 0 | 0 | 0 | 0 |
| 1.75 | 0 | 0 | 1.51 | 2.74 | 5.05 | 3.52 | 0.13 | 0 | 0 | 0 | 0 | 0 | 0 | 0 | 0 | 0 | 0 | 0 | 0 | 0 | 0 | 0 | 0 | 0 | 0 | 0 | 0 | 0 |
| 1.85 | 0 | 0 | 4.90 | 7.53 | 8.73 | 8.64 | 4.07 | 0 | 0 | 0 | 0 | 0 | 0 | 0 | 0 | 0 | 0 | 0 | 0 | 0 | 0 | 0 | 0 | 0 | 0 | 0 | 0 | 0 |
| 1.95 | 0 | 0 | 7.73 | 8.72 | 6.83 | 8.06 | 11.06 | 0 | 0 | 0 | 0 | 0 | 0 | 0 | 0 | 0 | 0 | 0 | 0 | 0 | 0 | 0 | 0 | 0 | 0 | 0 | 0 | 0 |
| 2.05 | 0 | 0.04 | 6.97 | 6.05 | 4.26 | 5.10 | 8.61 | 0 | 0 | 0 | 0 | 0 | 0 | 0 | 0 | 0 | 0 | 0 | 0 | 0 | 0 | 0 | 0 | 0 | 0 | 0 | 0 | 0 |
| 2.15 | 0.02 | 0.24 | 4.42 | 3.20 | 2.25 | 2.61 | 3.33 | 0 | 0 | 0 | 0 | 0 | 0 | 0 | 0 | 0 | 0 | 0 | 0 | 0 | 0 | 0 | 0.07 | 0 | 0 | 0 | 0 | 0 |
| 2.25 | 0.12 | 0.85 | 3.02 | 1.73 | 1.31 | 1.48 | 0.78 | 0 | 0 | 0 | 0 | 0 | 0 | 0 | 0 | 0 | 0 | 0 | 0 | 0 | 0 | 0 | 0 | 0 | 0 | 0 | 0 | 0 |
| 2.35 | 0.35 | 1.64 | 1.67 | 0.89 | 0.82 | 0.86 | 0.20 | 0 | 0 | 0 | 0 | 0 | 0 | 0 | 0 | 0 | 0 | 0 | 0 | 0.03 | 0 | 0.06 | 0 | 0.03 | 0.06 | 0 | 0.06 | 0 |
| 2.45 | 0.71 | 2.24 | 0.91 | 0.59 | 0.64 | 0.59 | 0.03 | 0 | 0 | 0 | 0 | 0 | 0 | 0 | 0 | 0 | 0.06 | 0.23 | 0 | 0.06 | 0.03 | 0.06 | 0 | 0.06 | 0.23 | 0 | 0 | 0 |
| 2.55 | 1.11 | 2.50 | 0.76 | 0.43 | 0.48 | 0.40 | 0.05 | 0 | 0 | 0 | 0.01 | 0.01 | 0 | 0 | 0 | 0.05 | 0 | 0.10 | 0.10 | 0.08 | 0.08 | 0.05 | 0.31 | 0.16 | 0.10 | 0.16 | 0.10 | 0 |
| 2.65 | 1.47 | 2.38 | 0.45 | 0.35 | 0.46 | 0.38 | 0.04 | 0.02 | 0 | 0.01 | 0.05 | 0.04 | 0.01 | 0.20 | 0 | 0.34 | 0.24 | 0.39 | 0.33 | 0.26 | 0.12 | 0.24 | 0.58 | 0.36 | 0.24 | 0.14 | 0.19 | 0 |
| 2.75 | 1.77 | 2.15 | 0.39 | 0.30 | 0.39 | 0.30 | 0.07 | 0.02 | 0.06 | 0.05 | 0.08 | 0.08 | 0.07 | 0.18 | 0.22 | 0.27 | 0.09 | 0.18 | 0.58 | 0.56 | 0.34 | 0.36 | 0.81 | 0.31 | 0.23 | 0.41 | 0.27 | 0 |
| 2.85 | 1.81 | 1.86 | 0.36 | 0.32 | 0.33 | 0.29 | 0.13 | 0.06 | 0.08 | 0.16 | 0.22 | 0.15 | 0.26 | 0.49 | 0.29 | 0.76 | 0.33 | 0.67 | 0.71 | 0.90 | 0.67 | 0.46 | 1.17 | 1.06 | 0.33 | 0.67 | 0.29 | 0 |
| 2.95 | 1.75 | 1.49 | 0.30 | 0.21 | 0.39 | 0.27 | 0.17 | 0.13 | 0.14 | 0.28 | 0.36 | 0.38 | 0.56 | 0.63 | 0.59 | 1.33 | 0.90 | 0.24 | 1.09 | 1.23 | 1.23 | 0.70 | 1.37 | 1.31 | 0.43 | 0.93 | 0.43 | 0 |
| 3.05 | 1.63 | 1.31 | 0.35 | 0.28 | 0.39 | 0.33 | 0.20 | 0.20 | 0.22 | 0.53 | 0.62 | 0.57 | 0.90 | 1.18 | 1.13 | 2.12 | 1.17 | 1.24 | 1.68 | 1.72 | 1.52 | 0.73 | 1.49 | 1.51 | 0.66 | 1.24 | 0.65 | 0 |
| 3.15 | 1.52 | 1.12 | 0.38 | 0.32 | 0.39 | 0.33 | 0.24 | 0.27 | 0.61 | 0.87 | 0.87 | 0.78 | 1.27 | 1.51 | 1.38 | 2.19 | 1.44 | 1.03 | 1.58 | 1.75 | 1.73 | 1.06 | 1.92 | 1.93 | 0.69 | 1.92 | 0.65 | 0 |
| 3.25 | 1.36 | 0.99 | 0.34 | 0.28 | 0.43 | 0.38 | 0.27 | 0.41 | 0.87 | 1.14 | 1.20 | 1.26 | 1.69 | 0.90 | 1.71 | 2.89 | 1.61 | 1.80 | 1.67 | 1.97 | 1.90 | 0.58 | 1.96 | 2.27 | 0.74 | 1.77 | 0.80 | 0 |
| 3.35 | 1.20 | 0.88 | 0.38 | 0.37 | 0.49 | 0.38 | 0.41 | 0.56 | 1.19 | 1.46 | 1.59 | 1.45 | 2.04 | 2.67 | 1.85 | 2.06 | 1.57 | 1.82 | 1.73 | 1.82 | 2.08 | 1.12 | 2.21 | 1.61 | 0.73 | 2.15 | 0.36 | 0.36 |
| 3.45 | 1.12 | 0.84 | 0.41 | 0.42 | 0.47 | 0.46 | 0.39 | 0.66 | 1.28 | 1.78 | 1.80 | 1.63 | 2.45 | 2.30 | 1.56 | 2.34 | 1.77 | 2.06 | 1.80 | 1.65 | 1.89 | 0.86 | 1.43 | 1.68 | 0.80 | 2.14 | 0.86 | 0.23 |
| 3.55 | 1.07 | 0.80 | 0.45 | 0.52 | 0.55 | 0.52 | 0.49 | 0.89 | 1.79 | 2.06 | 1.96 | 1.88 | 2.61 | 3.46 | 2.14 | 2.51 | 1.54 | 1.40 | 1.37 | 1.73 | 1.86 | 1.11 | 1.73 | 1.70 | 0.79 | 1.78 | 1.11 | 0 |
| 3.65 | 1.02 | 0.74 | 0.53 | 0.58 | 0.60 | 0.58 | 0.52 | 0.99 | 1.90 | 2.22 | 2.05 | 2.10 | 2.30 | 2.34 | 1.76 | 2.07 | 1.89 | 1.27 | 1.51 | 1.76 | 1.80 | 1.00 | 1.46 | 1.64 | 0.66 | 1.81 | 0.84 | 0.10 |
| 3.75 | 1.00 | 0.72 | 0.60 | 0.63 | 0.69 | 0.64 | 0.60 | 1.12 | 2.22 | 2.28 | 1.96 | 2.08 | 2.47 | 2.22 | 1.89 | 1.93 | 1.57 | 1.36 | 1.67 | 1.56 | 1.81 | 0.99 | 1.28 | 1.54 | 0.63 | 2.03 | 0.84 | 0.19 |
| 3.85 | 0.97 | 0.72 | 0.69 | 0.73 | 0.72 | 0.79 | 0.62 | 1.13 | 2.02 | 2.10 | 2.06 | 2.05 | 2.54 | 2.21 | 1.79 | 2.16 | 1.42 | 1.56 | 1.31 | 1.14 | 1.64 | 0.73 | 1.19 | 1.30 | 0.55 | 1.44 | 0.69 | 0.09 |
| 3.95 | 0.97 | 0.73 | 0.75 | 0.79 | 0.86 | 0.78 | 0.72 | 1.36 | 2.15 | 1.99 | 2.02 | 2.16 | 2.30 | 1.49 | 1.24 | 1.59 | 1.15 | 1.27 | 0.92 | 0.98 | 1.11 | 0.72 | 0.92 | 0.88 | 0.54 | 1.46 | 0.66 | 0.70 |
| 4.05 | 0.89 | 0.75 | 0.83 | 0.87 | 0.91 | 0.86 | 0.81 | 1.36 | 2.01 | 2.25 | 1.91 | 2.10 | 2.15 | 0.91 | 0.89 | 1.24 | 0.85 | 0.91 | 0.88 | 0.81 | 0.83 | 0.75 | 0.71 | 0.95 | 0.48 | 0.85 | 0.56 | 0.17 |
| 4.15 | 0.84 | 0.78 | 0.90 | 0.93 | 0.97 | 0.98 | 0.82 | 1.39 | 1.91 | 2.00 | 1.83 | 1.79 | 1.91 | 1.03 | 0.85 | 0.99 | 0.77 | 0.87 | 0.71 | 0.72 | 0.72 | 0.51 | 0.73 | 0.74 | 0.59 | 0.91 | 0.71 | 0.47 |
| 4.25 | 0.81 | 0.80 | 0.98 | 1.03 | 1.03 | 1.06 | 0.89 | 1.32 | 1.81 | 1.76 | 1.74 | 1.73 | 1.76 | 0.68 | 0.70 | 0.62 | 0.62 | 0.67 | 0.38 | 0.65 | 0.51 | 0.55 | 0.51 | 0.54 | 0.41 | 0.68 | 0.51 | 0.30 |
| 4.35 | 0.80 | 0.82 | 1.08 | 1.10 | 1.11 | 1.14 | 0.98 | 1.37 | 1.66 | 1.54 | 1.41 | 1.58 | 1.63 | 0.79 | 0.63 | 0.70 | 0.54 | 0.51 | 0.47 | 0.50 | 0.41 | 0.32 | 0.56 | 0.63 | 0.32 | 0.72 | 0.38 | 0.50 |
| 4.45 | 0.81 | 0.89 | 1.13 | 1.09 | 1.20 | 1.21 | 1.02 | 1.35 | 1.38 | 1.33 | 1.36 | 1.34 | 1.45 | 0.69 | 0.48 | 0.60 | 0.43 | 0.45 | 0.55 | 0.61 | 0.49 | 0.41 | 0.46 | 0.54 | 0.41 | 0.70 | 0.45 | 0.48 |
| 4.55 | 0.82 | 0.96 | 1.27 | 1.19 | 1.22 | 1.17 | 1.12 | 1.34 | 1.36 | 1.28 | 1.19 | 1.18 | 1.18 | 0.66 | 0.38 | 0.77 | 0.71 | 0.43 | 0.46 | 0.56 | 0.38 | 0.41 | 0.47 | 0.58 | 0.46 | 0.39 | 0.56 | 0.33 |
| 4.65 | 0.83 | 1.01 | 1.26 | 1.27 | 1.16 | 1.21 | 1.03 | 1.29 | 1.07 | 1.11 | 1.07 | 1.07 | 1.15 | 0.38 | 0.50 | 0.61 | 0.41 | 0.53 | 0.43 | 0.57 | 0.36 | 0.39 | 0.49 | 0.61 | 0.58 | 0.58 | 0.63 | 0.44 |
| 4.75 | 0.84 | 1.04 | 1.25 | 1.24 | 1.17 | 1.16 | 1.04 | 1.22 | 0.90 | 0.95 | 0.87 | 0.95 | 1.02 | 0.36 | 0.63 | 0.63 | 0.56 | 0.69 | 0.48 | 0.72 | 0.39 | 0.57 | 0.39 | 0.53 | 0.56 | 0.77 | 0.51 | 0.78 |
| 4.85 | 0.91 | 1.12 | 1.26 | 1.12 | 1.18 | 1.18 | 1.04 | 1.15 | 0.85 | 0.88 | 0.88 | 0.91 | 0.95 | 0.29 | 0.40 | 0.51 | 0.56 | 0.61 | 0.51 | 0.72 | 0.49 | 0.62 | 0.56 | 0.54 | 0.58 | 0.61 | 0.68 | 0.75 |
| 4.95 | 0.91 | 1.15 | 1.21 | 1.08 | 1.10 | 1.19 | 1.12 | 1.09 | 0.83 | 0.80 | 0.75 | 0.81 | 0.81 | 0.50 | 0.51 | 0.60 | 0.66 | 0.41 | 0.60 | 0.56 | 0.43 | 0.69 | 0.62 | 0.67 | 0.56 | 0.61 | 0.68 | 1.05 |
| 5.05 | 0.96 | 1.21 | 1.17 | 1.09 | 1.10 | 1.14 | 1.04 | 1.01 | 0.76 | 0.80 | 0.79 | 0.76 | 0.76 | 0.86 | 0.49 | 0.64 | 0.54 | 0.58 | 0.56 | 0.55 | 0.60 | 0.72 | 0.49 | 0.65 | 0.67 | 0.73 | 0.76 | 0.90 |
| 5.15 | 0.97 | 1.21 | 1.08 | 1.08 | 1.02 | 1.08 | 1.05 | 1.04 | 0.75 | 0.69 | 0.69 | 0.68 | 0.74 | 0.46 | 0.63 | 0.68 | 0.65 | 0.79 | 0.59 | 0.82 | 0.52 | 0.58 | 0.63 | 0.60 | 0.83 | 0.75 | 0.69 | 0.67 |
| 5.25 | 1.01 | 1.22 | 1.12 | 1.02 | 1.05 | 1.03 | 1.04 | 0.97 | 0.74 | 0.71 | 0.69 | 0.67 | 0.64 | 0.49 | 0.65 | 0.68 | 0.78 | 0.91 | 0.53 | 0.79 | 0.75 | 0.85 | 0.68 | 0.77 | 0.54 | 0.79 | 0.78 | 1.29 |
| 5.35 | 1.03 | 1.20 | 1.01 | 1.01 | 1.02 | 1.01 | 1.02 | 0.93 | 0.74 | 0.69 | 0.73 | 0.69 | 0.55 | 0.76 | 0.77 | 0.69 | 0.63 | 0.90 | 0.64 | 0.93 | 0.76 | 0.75 | 0.68 | 0.68 | 0.93 | 0.78 | 0.94 | 1.00 |
| 5.45 | 1.03 | 1.16 | 1.02 | 0.98 | 0.98 | 0.99 | 1.05 | 0.93 | 0.70 | 0.70 | 0.69 | 0.68 | 0.57 | 1.28 | 0.87 | 0.96 | 0.90 | 0.85 | 0.73 | 0.97 | 0.77 | 0.92 | 0.80 | 0.83 | 0.88 | 0.69 | 1.04 | 1.05 |
| 5.55 | 1.05 | 1.12 | 1.03 | 1.03 | 0.98 | 0.96 | 1.05 | 0.87 | 0.69 | 0.70 | 0.74 | 0.69 | 0.67 | 0.75 | 1.01 | 0.86 | 0.92 | 0.95 | 0.80 | 1.02 | 0.84 | 0.94 | 0.81 | 0.84 | 0.85 | 0.83 | 1.08 | 1.67 |
| 5.65 | 1.05 | 1.09 | 1.04 | 1.01 | 0.99 | 0.97 | 1.05 | 0.87 | 0.66 | 0.69 | 0.73 | 0.77 | 0.65 | 0.81 | 0.84 | 1.15 | 1.04 | 0.96 | 0.74 | 1.00 | 0.86 | 1.11 | 0.74 | 0.88 | 0.87 | 0.89 | 1.21 | 0.98 |
| 5.75 | 1.05 | 1.06 | 1.02 | 0.97 | 0.97 | 0.95 | 1.04 | 0.82 | 0.70 | 0.74 | 0.75 | 0.73 | 0.66 | 0.62 | 0.86 | 1.13 | 1.12 | 0.94 | 0.96 | 1.15 | 1.02 | 1.10 | 0.97 | 0.96 | 0.89 | 1.02 | 1.19 | 1.52 |
| 5.85 | 1.06 | 1.04 | 0.97 | 0.95 | 0.96 | 0.96 | 1.07 | 0.84 | 0.69 | 0.70 | 0.73 | 0.79 | 0.69 | 1.19 | 0.92 | 0.91 | 1.24 | 0.95 | 1.00 | 1.20 | 0.93 | 0.84 | 0.84 | 1.02 | 1.09 | 0.98 | 1.35 | 1.39 |
| 5.95 | 1.05 | 1.01 | 0.97 | 0.96 | 0.95 | 0.96 | 1.02 | 0.83 | 0.83 | 0.78 | 0.89 | 0.80 | 0.71 | 0.77 | 1.12 | 1.23 | 1.39 | 0.90 | 1.03 | 1.20 | 1.03 | 1.01 | 0.88 | 1.15 | 0.93 | 1.17 | 1.33 | 0.89 |

At 1580 K:

| r (Å) | F–F | F–K | F–Mn | F–Co | F–Cu | F–Zn | F–Pt | K–K | K–Mn | K–Co | K–Cu | K–Zn | K–Pt | Mn–Mn | Mn–Co | Mn–Cu | Mn–Zn | Mn–Pt | Co–Co | Co–Cu | Co–Zn | Co–Pt | Cu–Cu | Cu–Zn | Cu–Pt | Zn–Zn | Zn–Pt | Pt–Pt |
| --- | --- | --- | --- | --- | --- | --- | --- | --- | --- | --- | --- | --- | --- | --- | --- | --- | --- | --- | --- | --- | --- | --- | --- | --- | --- | --- | --- | --- |
| 1.55 | 0 | 0 | 0.01 | 0 | 0.02 | 0.01 | 0 | 0 | 0 | 0 | 0 | 0 | 0 | 0 | 0 | 0 | 0 | 0 | 0 | 0 | 0 | 0 | 0 | 0 | 0 | 0 | 0 | 0 |
| 1.65 | 0 | 0 | 0.30 | 0.34 | 1.01 | 0.58 | 0 | 0 | 0 | 0 | 0 | 0 | 0 | 0 | 0 | 0 | 0 | 0 | 0 | 0 | 0 | 0 | 0 | 0 | 0 | 0 | 0 | 0 |
| 1.75 | 0 | 0 | 1.79 | 3.18 | 5.91 | 4.08 | 0.28 | 0 | 0 | 0 | 0 | 0 | 0 | 0 | 0 | 0 | 0 | 0 | 0 | 0 | 0 | 0 | 0 | 0 | 0 | 0 | 0 | 0 |
| 1.85 | 0 | 0 | 5.39 | 8.54 | 9.29 | 9.01 | 4.80 | 0 | 0 | 0 | 0 | 0 | 0 | 0 | 0 | 0 | 0 | 0 | 0 | 0 | 0 | 0 | 0 | 0 | 0 | 0 | 0 | 0 |
| 1.95 | 0 | 0.01 | 8.01 | 9.03 | 7.00 | 8.66 | 11.47 | 0 | 0 | 0 | 0 | 0 | 0 | 0 | 0 | 0 | 0 | 0 | 0 | 0 | 0 | 0 | 0 | 0 | 0 | 0 | 0 | 0 |
| 2.05 | 0.01 | 0.06 | 6.94 | 6.11 | 4.11 | 5.34 | 9.21 | 0 | 0 | 0 | 0 | 0 | 0 | 0 | 0 | 0 | 0 | 0 | 0 | 0 | 0 | 0 | 0 | 0 | 0 | 0 | 0 | 0 |
| 2.15 | 0.05 | 0.32 | 4.82 | 3.41 | 2.21 | 2.93 | 3.69 | 0 | 0 | 0 | 0 | 0 | 0 | 0 | 0 | 0 | 0 | 0 | 0 | 0 | 0 | 0 | 0 | 0 | 0 | 0 | 0 | 0 |
| 2.25 | 0.15 | 0.97 | 2.83 | 1.83 | 1.28 | 1.51 | 1.05 | 0 | 0 | 0 | 0 | 0 | 0 | 0 | 0 | 0 | 0 | 0 | 0 | 0 | 0 | 0 | 0 | 0 | 0 | 0 | 0 | 0 |
| 2.35 | 0.42 | 1.72 | 1.95 | 0.98 | 0.79 | 0.80 | 0.32 | 0 | 0 | 0 | 0 | 0 | 0 | 0 | 0 | 0 | 0 | 0 | 0 | 0.03 | 0 | 0 | 0.07 | 0 | 0 | 0 | 0 | 0 |
| 2.45 | 0.72 | 2.24 | 1.17 | 0.65 | 0.62 | 0.51 | 0.06 | 0 | 0 | 0 | 0.01 | 0 | 0 | 0 | 0.06 | 0.12 | 0.06 | 0 | 0 | 0.03 | 0.06 | 0 | 0 | 0.03 | 0 | 0 | 0.06 | 0 |
| 2.55 | 1.16 | 2.43 | 0.79 | 0.41 | 0.48 | 0.50 | 0.06 | 0 | 0 | 0.01 | 0.04 | 0 | 0.03 | 0 | 0 | 0.28 | 0 | 0.12 | 0 | 0.15 | 0.20 | 0.18 | 0.11 | 0.23 | 0.11 | 0.11 | 0.34 | 0 |
| 2.65 | 1.48 | 2.32 | 0.50 | 0.36 | 0.38 | 0.45 | 0.08 | 0.02 | 0 | 0.01 | 0.06 | 0.06 | 0.01 | 0 | 0.16 | 0.21 | 0.05 | 0 | 0.32 | 0.29 | 0.23 | 0.37 | 0.21 | 0.21 | 0.32 | 0.11 | 0.53 | 0 |
| 2.75 | 1.72 | 2.08 | 0.40 | 0.29 | 0.43 | 0.35 | 0.09 | 0.03 | 0.04 | 0.10 | 0.12 | 0.08 | 0.16 | 0.39 | 0.05 | 0.54 | 0.24 | 0 | 0.49 | 0.54 | 0.42 | 0.49 | 0.64 | 0.77 | 0.69 | 0.34 | 0.25 | 0 |
| 2.85 | 1.78 | 1.75 | 0.38 | 0.30 | 0.36 | 0.33 | 0.13 | 0.08 | 0.05 | 0.18 | 0.31 | 0.16 | 0.39 | 0.37 | 0.55 | 0.87 | 1.11 | 0.37 | 0.91 | 0.99 | 0.87 | 0.69 | 0.91 | 0.83 | 0.64 | 0.55 | 0.45 | 0 |
| 2.95 | 1.74 | 1.52 | 0.36 | 0.33 | 0.38 | 0.30 | 0.20 | 0.14 | 0.21 | 0.30 | 0.42 | 0.34 | 0.63 | 1.03 | 1.20 | 1.54 | 1.12 | 0.08 | 1.75 | 1.37 | 1.31 | 0.64 | 0.90 | 1.15 | 0.86 | 1.37 | 0.68 | 0 |
| 3.05 | 1.64 | 1.31 | 0.41 | 0.34 | 0.42 | 0.38 | 0.15 | 0.20 | 0.32 | 0.53 | 0.71 | 0.63 | 0.89 | 0.48 | 1.16 | 1.91 | 1.31 | 0.16 | 1.40 | 1.64 | 1.91 | 0.92 | 1.40 | 1.41 | 1.09 | 1.04 | 1.04 | 0 |
| 3.15 | 1.52 | 1.16 | 0.40 | 0.37 | 0.44 | 0.37 | 0.25 | 0.33 | 0.47 | 0.64 | 0.94 | 0.87 | 1.40 | 1.51 | 1.92 | 2.40 | 2.21 | 0.53 | 1.80 | 1.50 | 1.69 | 0.87 | 1.47 | 1.67 | 0.94 | 1.28 | 1.09 | 0 |
| 3.25 | 1.41 | 1.04 | 0.41 | 0.38 | 0.42 | 0.37 | 0.30 | 0.40 | 0.81 | 1.32 | 1.22 | 1.20 | 1.92 | 1.84 | 1.91 | 2.01 | 2.25 | 0.63 | 2.01 | 2.05 | 1.95 | 1.34 | 1.55 | 2.16 | 1.06 | 1.83 | 0.85 | 0 |
| 3.35 | 1.27 | 0.94 | 0.41 | 0.46 | 0.49 | 0.43 | 0.32 | 0.50 | 0.97 | 1.27 | 1.76 | 1.39 | 1.70 | 1.60 | 1.86 | 2.36 | 1.99 | 0.73 | 2.20 | 1.68 | 1.77 | 0.80 | 1.23 | 1.56 | 0.96 | 1.57 | 1.07 | 0 |
| 3.45 | 1.17 | 0.88 | 0.39 | 0.48 | 0.48 | 0.43 | 0.40 | 0.70 | 1.60 | 1.72 | 1.76 | 1.70 | 2.47 | 1.50 | 1.97 | 1.76 | 2.13 | 0.75 | 2.29 | 1.55 | 1.93 | 0.97 | 1.57 | 1.46 | 1.04 | 1.73 | 1.06 | 0.13 |
| 3.55 | 1.13 | 0.81 | 0.48 | 0.46 | 0.55 | 0.54 | 0.43 | 0.77 | 1.68 | 1.90 | 2.00 | 1.79 | 2.30 | 0.84 | 1.83 | 2.48 | 1.96 | 0.77 | 2.34 | 1.53 | 1.87 | 0.62 | 1.45 | 1.61 | 0.86 | 1.72 | 1.24 | 0 |
| 3.65 | 1.04 | 0.74 | 0.48 | 0.50 | 0.60 | 0.56 | 0.48 | 0.86 | 1.78 | 2.01 | 1.84 | 1.94 | 2.16 | 1.46 | 2.02 | 2.22 | 1.93 | 1.01 | 2.32 | 1.57 | 2.03 | 0.87 | 1.15 | 1.44 | 0.95 | 1.49 | 0.86 | 0.11 |
| 3.75 | 1.00 | 0.76 | 0.55 | 0.69 | 0.67 | 0.63 | 0.55 | 1.00 | 2.14 | 2.13 | 2.00 | 2.16 | 2.39 | 1.49 | 1.67 | 2.20 | 1.99 | 0.96 | 1.57 | 1.57 | 1.75 | 0.96 | 1.14 | 1.32 | 1.01 | 1.36 | 0.98 | 0 |
| 3.85 | 0.98 | 0.74 | 0.64 | 0.71 | 0.70 | 0.62 | 0.68 | 1.07 | 2.04 | 1.95 | 1.98 | 2.05 | 2.25 | 1.01 | 1.59 | 2.27 | 1.86 | 1.16 | 1.74 | 1.28 | 1.31 | 0.73 | 1.28 | 0.92 | 0.73 | 1.08 | 0.83 | 0 |
| 3.95 | 0.93 | 0.77 | 0.76 | 0.83 | 0.75 | 0.83 | 0.61 | 1.16 | 2.18 | 1.99 | 2.01 | 2.19 | 2.07 | 1.15 | 1.20 | 1.41 | 1.61 | 0.43 | 1.31 | 0.89 | 1.27 | 0.76 | 0.69 | 0.89 | 0.74 | 1.05 | 0.96 | 0.09 |
| 4.05 | 0.92 | 0.75 | 0.81 | 0.86 | 0.86 | 0.83 | 0.69 | 1.27 | 2.11 | 1.97 | 1.90 | 1.89 | 2.32 | 0.64 | 1.14 | 0.91 | 1.00 | 0.87 | 0.93 | 0.93 | 0.89 | 0.75 | 0.52 | 0.76 | 0.68 | 0.80 | 0.55 | 0 |
| 4.15 | 0.83 | 0.78 | 0.92 | 0.95 | 0.96 | 0.89 | 0.89 | 1.35 | 1.94 | 1.87 | 1.76 | 1.90 | 1.88 | 0.78 | 0.98 | 1.21 | 1.13 | 0.48 | 1.13 | 1.01 | 0.80 | 0.43 | 0.72 | 0.60 | 0.82 | 0.52 | 0.45 | 0.35 |
| 4.25 | 0.80 | 0.82 | 0.98 | 1.04 | 1.03 | 1.03 | 0.88 | 1.26 | 1.66 | 1.63 | 1.65 | 1.66 | 1.92 | 0.58 | 0.70 | 1.01 | 0.81 | 0.70 | 0.58 | 0.72 | 0.57 | 0.66 | 0.41 | 0.66 | 0.70 | 0.68 | 0.72 | 0.08 |
| 4.35 | 0.80 | 0.84 | 1.06 | 1.13 | 1.12 | 1.11 | 0.92 | 1.31 | 1.66 | 1.59 | 1.58 | 1.50 | 1.61 | 0.55 | 0.69 | 0.95 | 0.77 | 0.43 | 0.55 | 0.64 | 0.55 | 0.28 | 0.55 | 0.57 | 0.57 | 0.53 | 0.39 | 0.24 |
| 4.45 | 0.81 | 0.89 | 1.15 | 1.21 | 1.12 | 1.13 | 0.97 | 1.27 | 1.65 | 1.35 | 1.42 | 1.49 | 1.42 | 0.30 | 0.56 | 0.57 | 0.72 | 0.30 | 0.53 | 0.67 | 0.62 | 0.34 | 0.47 | 0.46 | 0.47 | 0.70 | 0.55 | 0 |
| 4.55 | 0.82 | 0.95 | 1.15 | 1.21 | 1.17 | 1.18 | 1.05 | 1.28 | 1.38 | 1.29 | 1.23 | 1.18 | 1.31 | 0.43 | 0.50 | 0.69 | 0.67 | 0.58 | 0.41 | 0.73 | 0.62 | 0.25 | 0.41 | 0.58 | 0.54 | 0.49 | 0.60 | 0.50 |
| 4.65 | 0.84 | 0.99 | 1.21 | 1.18 | 1.22 | 1.20 | 0.98 | 1.30 | 1.31 | 1.08 | 1.08 | 0.99 | 1.14 | 0.34 | 0.40 | 0.66 | 0.69 | 0.41 | 0.59 | 0.52 | 0.59 | 0.48 | 0.38 | 0.58 | 0.57 | 0.40 | 0.52 | 0.34 |
| 4.75 | 0.85 | 1.08 | 1.25 | 1.19 | 1.13 | 1.17 | 1.02 | 1.22 | 1.18 | 1.09 | 0.98 | 0.95 | 1.06 | 0.47 | 0.60 | 0.61 | 0.61 | 0.70 | 0.41 | 0.64 | 0.53 | 0.36 | 0.58 | 0.57 | 0.48 | 0.64 | 0.63 | 0.60 |
| 4.85 | 0.88 | 1.10 | 1.17 | 1.15 | 1.08 | 1.14 | 1.05 | 1.18 | 0.95 | 0.89 | 0.86 | 0.94 | 0.97 | 0.89 | 0.57 | 0.56 | 0.54 | 0.41 | 0.54 | 0.59 | 0.64 | 0.49 | 0.64 | 0.48 | 0.78 | 0.56 | 0.79 | 0.70 |
| 4.95 | 0.93 | 1.13 | 1.16 | 1.13 | 1.14 | 1.12 | 1.03 | 1.12 | 0.95 | 0.84 | 0.80 | 0.88 | 0.85 | 0.49 | 0.49 | 0.52 | 0.53 | 0.34 | 0.47 | 0.66 | 0.50 | 0.64 | 0.56 | 0.59 | 0.75 | 0.75 | 0.56 | 0.73 |
| 5.05 | 0.96 | 1.17 | 1.12 | 1.12 | 1.08 | 1.07 | 1.06 | 1.03 | 0.78 | 0.72 | 0.82 | 0.84 | 0.78 | 0.41 | 0.56 | 0.53 | 0.75 | 0.47 | 0.64 | 0.67 | 0.74 | 0.59 | 0.60 | 0.76 | 0.61 | 0.44 | 0.66 | 0.52 |
| 5.15 | 0.95 | 1.22 | 1.02 | 1.04 | 1.01 | 1.08 | 1.02 | 1.02 | 0.86 | 0.73 | 0.75 | 0.81 | 0.72 | 0.51 | 0.62 | 0.68 | 0.66 | 0.62 | 0.62 | 0.66 | 0.75 | 0.55 | 0.65 | 0.70 | 0.79 | 0.52 | 0.80 | 0.79 |
| 5.25 | 1.01 | 1.20 | 1.07 | 1.01 | 1.04 | 1.03 | 1.06 | 1.05 | 0.74 | 0.76 | 0.78 | 0.79 | 0.72 | 0.38 | 0.62 | 0.63 | 0.75 | 0.62 | 0.68 | 0.87 | 0.77 | 0.70 | 0.72 | 0.83 | 0.82 | 0.57 | 1.06 | 0.87 |
| 5.35 | 1.01 | 1.17 | 1.08 | 1.01 | 1.02 | 1.00 | 1.05 | 1.01 | 0.69 | 0.73 | 0.73 | 0.70 | 0.68 | 0.83 | 0.61 | 0.85 | 0.74 | 0.76 | 0.65 | 0.77 | 0.63 | 0.80 | 0.81 | 0.68 | 0.86 | 0.73 | 1.27 | 0.78 |
| 5.45 | 1.03 | 1.15 | 1.01 | 1.01 | 0.95 | 0.96 | 1.05 | 0.97 | 0.64 | 0.78 | 0.77 | 0.68 | 0.64 | 0.70 | 0.70 | 0.90 | 0.70 | 0.80 | 0.64 | 0.84 | 0.67 | 0.83 | 0.95 | 0.75 | 0.94 | 0.85 | 1.23 | 1.01 |
| 5.55 | 1.04 | 1.12 | 1.01 | 0.99 | 1.03 | 0.99 | 1.10 | 0.89 | 0.79 | 0.74 | 0.74 | 0.72 | 0.65 | 0.34 | 0.79 | 0.74 | 0.90 | 1.07 | 0.76 | 0.94 | 0.85 | 0.86 | 0.85 | 0.92 | 1.08 | 0.70 | 1.05 | 0.73 |
| 5.65 | 1.03 | 1.09 | 0.96 | 0.99 | 1.00 | 0.95 | 1.03 | 0.83 | 0.68 | 0.80 | 0.78 | 0.75 | 0.76 | 0.70 | 1.03 | 0.82 | 0.82 | 0.94 | 0.83 | 0.90 | 0.93 | 0.91 | 0.72 | 1.01 | 1.30 | 0.63 | 1.04 | 0.70 |
| 5.75 | 1.05 | 1.06 | 0.99 | 0.93 | 0.98 | 1.00 | 1.04 | 0.88 | 0.80 | 0.81 | 0.74 | 0.75 | 0.64 | 0.50 | 0.77 | 0.60 | 0.82 | 1.15 | 0.87 | 1.00 | 0.97 | 0.85 | 0.89 | 0.86 | 1.08 | 1.03 | 1.32 | 0.54 |
| 5.85 | 1.05 | 1.04 | 0.94 | 0.97 | 0.97 | 0.96 | 1.02 | 0.90 | 0.80 | 0.82 | 0.80 | 0.80 | 0.75 | 0.70 | 1.01 | 1.13 | 0.82 | 1.09 | 1.22 | 1.11 | 1.00 | 0.94 | 1.23 | 0.94 | 1.08 | 0.96 | 1.30 | 0.70 |
| 5.95 | 1.03 | 1.01 | 0.94 | 0.94 | 0.96 | 0.95 | 1.03 | 0.90 | 0.85 | 0.77 | 0.87 | 0.78 | 0.71 | 0.80 | 1.02 | 1.00 | 1.00 | 1.03 | 1.02 | 1.05 | 1.12 | 1.16 | 0.81 | 0.89 | 1.21 | 0.81 | 1.16 | 1.35 |

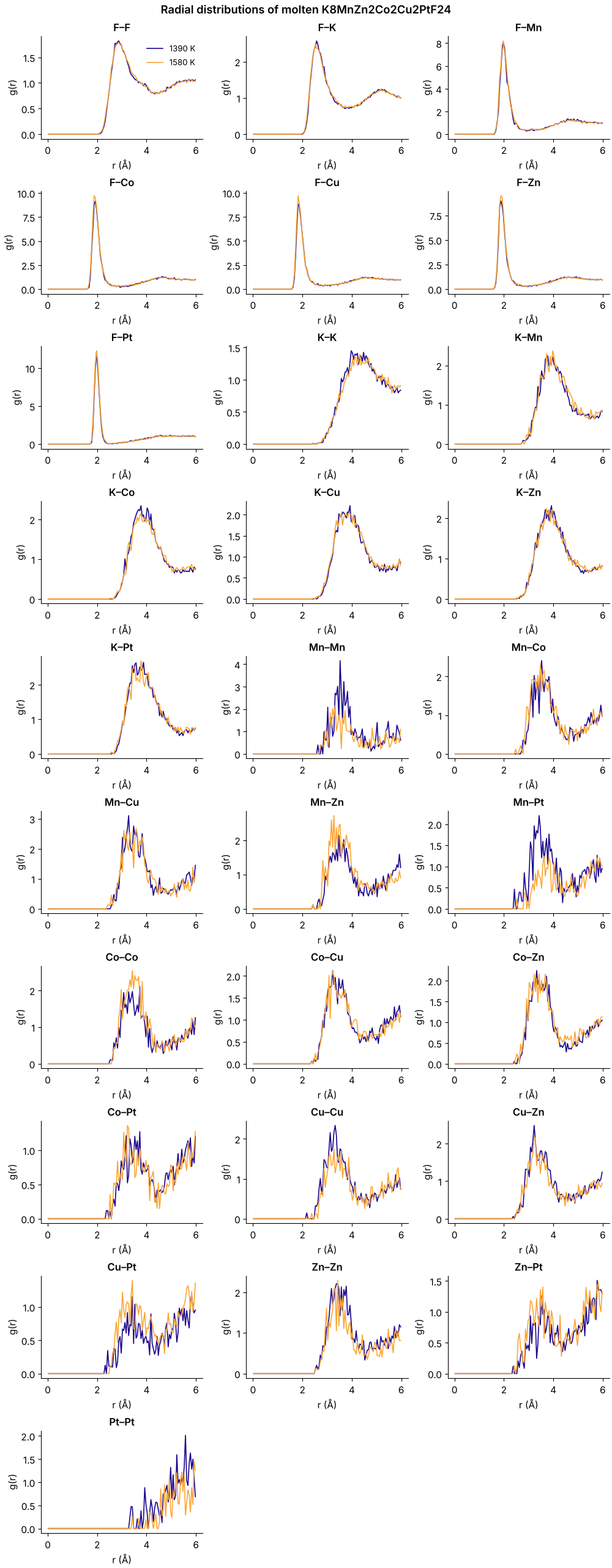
The radial distribution of each pair of elements in molten K8MnZn2Co2Cu2PtF24, at 1390 and 1580 K.

The number of neighbours is the integral of 4πr²ρ g(r) out to the minimum after the first peak, on the finer steps. A peak under 0.8 doesn't count, and a pair is left out unless g(r), smoothed, then falls to under 1 and under 0.6 of the peak within the range gathered.

| T (K) | Pair | Peak (Å) | Height | Minimum (Å) | Of the second round the first | Of the first round the second |
| --- | --- | --- | --- | --- | --- | --- |
| 1390 | F–F | 2.88 | 1.8 | 4.35 | 9.21 | 9.21 |
| 1580 | F–F | 2.88 | 1.8 | 4.40 | 8.74 | 8.74 |
| 1390 | F–K | 2.58 | 2.6 | 3.80 | 2.23 | 6.68 |
| 1580 | F–K | 2.53 | 2.5 | 3.85 | 2.11 | 6.33 |
| 1390 | F–Mn | 1.98 | 8.1 | 2.95 | 0.22 | 5.16 |
| 1580 | F–Mn | 1.98 | 8.2 | 2.95 | 0.21 | 4.99 |
| 1390 | F–Co | 1.93 | 9.2 | 3.00 | 0.40 | 4.84 |
| 1580 | F–Co | 1.88 | 9.7 | 2.80 | 0.38 | 4.55 |
| 1390 | F–Cu | 1.83 | 8.8 | 2.85 | 0.37 | 4.49 |
| 1580 | F–Cu | 1.83 | 9.7 | 2.90 | 0.36 | 4.29 |
| 1390 | F–Zn | 1.88 | 9.0 | 2.90 | 0.39 | 4.64 |
| 1580 | F–Zn | 1.88 | 9.5 | 2.90 | 0.38 | 4.53 |
| 1390 | F–Pt | 1.98 | 12.2 | 2.60 | 0.17 | 4.01 |
| 1580 | F–Pt | 1.98 | 12.3 | 2.55 | 0.17 | 4.00 |
| 1390 | K–Mn | 3.78 | 2.2 | 5.70 | 0.89 | 7.11 |
| 1580 | K–Mn | 3.98 | 2.4 | 5.40 | 0.75 | 6.03 |
| 1390 | K–Co | 3.78 | 2.3 | 5.45 | 1.69 | 6.77 |
| 1580 | K–Co | 3.78 | 2.2 | 5.15 | 1.34 | 5.36 |
| 1390 | K–Cu | 3.93 | 2.2 | 5.40 | 1.61 | 6.43 |
| 1580 | K–Cu | 3.88 | 2.0 | 5.40 | 1.50 | 5.99 |
| 1390 | K–Zn | 3.93 | 2.3 | 5.25 | 1.54 | 6.14 |
| 1580 | K–Zn | 3.73 | 2.2 | 5.45 | 1.52 | 6.09 |
| 1390 | K–Pt | 3.58 | 2.6 | 5.40 | 0.91 | 7.25 |
| 1580 | K–Pt | 3.48 | 2.5 | 5.50 | 0.86 | 6.84 |
| 1390 | Mn–Mn | 3.53 | 4.2 | 4.85 | 0.55 | 0.55 |
| 1390 | Mn–Co | 3.53 | 2.4 | 4.55 | 0.83 | 0.41 |
| 1580 | Mn–Co | 3.48 | 2.3 | 4.65 | 0.84 | 0.42 |
| 1390 | Mn–Cu | 3.28 | 3.1 | 4.90 | 1.23 | 0.61 |
| 1390 | Mn–Zn | 3.68 | 2.0 | 4.70 | 0.82 | 0.41 |
| 1580 | Mn–Zn | 3.28 | 2.7 | 4.90 | 1.05 | 0.53 |
| 1390 | Mn–Pt | 3.43 | 2.2 | 4.50 | 0.38 | 0.38 |
| 1580 | Mn–Pt | 3.83 | 1.2 | 4.95 | 0.26 | 0.26 |
| 1390 | Co–Co | 3.43 | 2.0 | 4.70 | 0.82 | 0.82 |
| 1580 | Co–Co | 3.43 | 2.5 | 4.50 | 0.88 | 0.88 |
| 1390 | Co–Cu | 3.23 | 2.1 | 4.40 | 0.78 | 0.78 |
| 1580 | Co–Cu | 3.23 | 2.1 | 4.70 | 0.83 | 0.83 |
| 1390 | Co–Zn | 3.33 | 2.2 | 4.65 | 0.87 | 0.87 |
| 1580 | Co–Zn | 3.23 | 2.2 | 4.80 | 0.90 | 0.90 |
| 1390 | Co–Pt | 3.73 | 1.3 | 4.40 | 0.24 | 0.48 |
| 1580 | Co–Pt | 3.23 | 1.4 | 4.45 | 0.22 | 0.44 |
| 1390 | Cu–Cu | 3.33 | 2.3 | 4.75 | 0.87 | 0.87 |
| 1580 | Cu–Cu | 3.28 | 1.7 | 4.65 | 0.64 | 0.64 |
| 1390 | Cu–Zn | 3.23 | 2.5 | 4.80 | 0.93 | 0.93 |
| 1580 | Cu–Zn | 3.23 | 2.2 | 4.50 | 0.68 | 0.68 |
| 1390 | Cu–Pt | 3.43 | 1.2 | 4.35 | 0.18 | 0.36 |
| 1580 | Cu–Pt | 3.43 | 1.4 | 4.50 | 0.26 | 0.52 |
| 1390 | Zn–Zn | 3.38 | 2.2 | 4.60 | 0.92 | 0.92 |
| 1580 | Zn–Zn | 3.43 | 2.3 | 4.60 | 0.70 | 0.70 |
| 1390 | Zn–Pt | 3.53 | 1.3 | 4.40 | 0.21 | 0.41 |
| 1580 | Zn–Pt | 3.08 | 1.2 | 4.15 | 0.20 | 0.41 |

### Diffusion

The mean squared displacement of F, in Å²:

| Time (ps) | 1390 K | 1580 K |
| --- | --- | --- |
| 0.1 | 0.65 | 0.77 |
| 0.2 | 1.33 | 1.63 |
| 0.3 | 1.97 | 2.49 |
| 0.4 | 2.56 | 3.31 |
| 0.7 | 4.15 | 5.58 |
| 1.2 | 6.48 | 9.01 |
| 1.9 | 9.45 | 13.33 |
| 3.1 | 14.18 | 19.99 |
| 5.0 | 21.24 | 30.09 |
| 7.5 | 30.14 | 43.61 |
| 10.0 | 38.72 | 56.92 |
| 12.5 | 46.93 | 70.70 |
| 15.0 | 55.21 | 83.68 |
| 17.5 | 63.95 | 97.47 |
| 20.0 | 72.74 | 112.65 |

The mean squared displacement of K, in Å²:

| Time (ps) | 1390 K | 1580 K |
| --- | --- | --- |
| 0.1 | 0.61 | 0.71 |
| 0.2 | 1.40 | 1.72 |
| 0.3 | 2.03 | 2.60 |
| 0.4 | 2.59 | 3.40 |
| 0.7 | 4.11 | 5.66 |
| 1.2 | 6.52 | 9.20 |
| 1.9 | 9.76 | 14.02 |
| 3.1 | 15.21 | 22.35 |
| 5.0 | 24.47 | 35.26 |
| 7.5 | 36.54 | 51.53 |
| 10.0 | 49.20 | 66.65 |
| 12.5 | 60.35 | 82.22 |
| 15.0 | 72.84 | 97.56 |
| 17.5 | 83.46 | 110.37 |
| 20.0 | 96.25 | 122.12 |

The mean squared displacement of Mn, in Å²:

| Time (ps) | 1390 K | 1580 K |
| --- | --- | --- |
| 0.1 | 0.30 | 0.35 |
| 0.2 | 0.66 | 0.82 |
| 0.3 | 1.02 | 1.30 |
| 0.4 | 1.35 | 1.78 |
| 0.7 | 2.26 | 3.15 |
| 1.2 | 3.71 | 5.28 |
| 1.9 | 5.68 | 8.30 |
| 3.1 | 8.97 | 13.50 |
| 5.0 | 14.04 | 22.14 |
| 7.5 | 21.00 | 32.59 |
| 10.0 | 28.28 | 43.48 |
| 12.5 | 34.75 | 55.54 |
| 15.0 | 41.94 | 68.63 |
| 17.5 | 47.32 | 79.35 |
| 20.0 | 58.03 | 88.79 |

The mean squared displacement of Co, in Å²:

| Time (ps) | 1390 K | 1580 K |
| --- | --- | --- |
| 0.1 | 0.29 | 0.33 |
| 0.2 | 0.66 | 0.78 |
| 0.3 | 1.03 | 1.27 |
| 0.4 | 1.37 | 1.75 |
| 0.7 | 2.33 | 3.18 |
| 1.2 | 3.76 | 5.41 |
| 1.9 | 5.62 | 8.32 |
| 3.1 | 8.81 | 12.88 |
| 5.0 | 13.78 | 19.81 |
| 7.5 | 20.27 | 29.01 |
| 10.0 | 26.03 | 38.41 |
| 12.5 | 31.81 | 48.82 |
| 15.0 | 37.90 | 57.30 |
| 17.5 | 43.78 | 66.81 |
| 20.0 | 49.29 | 78.20 |

The mean squared displacement of Cu, in Å²:

| Time (ps) | 1390 K | 1580 K |
| --- | --- | --- |
| 0.1 | 0.30 | 0.35 |
| 0.2 | 0.72 | 0.88 |
| 0.3 | 1.15 | 1.45 |
| 0.4 | 1.56 | 2.01 |
| 0.7 | 2.64 | 3.61 |
| 1.2 | 4.31 | 6.02 |
| 1.9 | 6.63 | 9.39 |
| 3.1 | 10.45 | 15.03 |
| 5.0 | 16.29 | 24.31 |
| 7.5 | 23.20 | 35.71 |
| 10.0 | 30.68 | 47.82 |
| 12.5 | 37.81 | 59.81 |
| 15.0 | 44.62 | 73.43 |
| 17.5 | 50.94 | 90.47 |
| 20.0 | 58.16 | 104.83 |

The mean squared displacement of Zn, in Å²:

| Time (ps) | 1390 K | 1580 K |
| --- | --- | --- |
| 0.1 | 0.29 | 0.33 |
| 0.2 | 0.68 | 0.80 |
| 0.3 | 1.07 | 1.31 |
| 0.4 | 1.44 | 1.81 |
| 0.7 | 2.43 | 3.28 |
| 1.2 | 3.88 | 5.65 |
| 1.9 | 5.87 | 8.84 |
| 3.1 | 9.14 | 13.99 |
| 5.0 | 14.81 | 21.54 |
| 7.5 | 22.63 | 32.62 |
| 10.0 | 29.97 | 43.48 |
| 12.5 | 36.47 | 54.21 |
| 15.0 | 43.52 | 64.51 |
| 17.5 | 50.58 | 75.64 |
| 20.0 | 57.44 | 88.48 |

The mean squared displacement of Pt, in Å²:

| Time (ps) | 1390 K | 1580 K |
| --- | --- | --- |
| 0.1 | 0.12 | 0.14 |
| 0.2 | 0.37 | 0.44 |
| 0.3 | 0.68 | 0.82 |
| 0.4 | 0.98 | 1.22 |
| 0.7 | 1.81 | 2.38 |
| 1.2 | 3.00 | 4.15 |
| 1.9 | 4.48 | 6.46 |
| 3.1 | 6.81 | 10.22 |
| 5.0 | 10.24 | 16.18 |
| 7.5 | 14.12 | 24.69 |
| 10.0 | 18.48 | 33.15 |
| 12.5 | 22.04 | 41.59 |
| 15.0 | 25.67 | 48.99 |
| 17.5 | 30.48 | 58.10 |
| 20.0 | 32.70 | 65.51 |

D is a sixth of the slope between a tenth and four tenths of the run, with an error from resampling the atoms. The table has it in 10⁻⁵ cm²/s, which is a tenth of an Å²/ps.

| Element | 1390 K | 1580 K |
| --- | --- | --- |
| F | 5.68 ± 0.26 | 9.10 ± 0.53 |
| K | 7.92 ± 0.61 | 9.74 ± 0.61 |
| Mn | 4.72 ± 1.04 | 7.59 ± 1.56 |
| Co | 3.94 ± 0.62 | 6.42 ± 0.91 |
| Cu | 4.64 ± 0.48 | 8.97 ± 1.18 |
| Zn | 4.70 ± 0.73 | 7.33 ± 1.70 |
| Pt | 2.55 ± 0.45 | 5.49 ± 1.58 |

### Ionic conductivity

If the ions moved independently with their nominal charges, σ would be Σ N q² D / (V kT), which is 16.02 S/cm when q is in e, D in Å²/ps, V in Å³ and kT in eV. At 1390 K that is 16.02 × (192 × 1² × 0.5681 + 64 × 1² × 0.7924 + 8 × 2² × 0.4721 + 16 × 2² × 0.3938 + 16 × 2² × 0.4644 + 16 × 2² × 0.4699 + 8 × 2² × 0.2554)/(6836 × 0.1198) = 5.25 S/cm. Ions that are bound in a complex move together and carry less. So the second value uses the growth of the squared total dipole, Σ q r, between 1 and 3 ps, in the place of 6 t Σ N q² D. Its error is from five blocks.

| T (K) | Independent (S/cm) | Dipole's growth over 6 t V (e²/Å ps) | Together (S/cm) |
| --- | --- | --- | --- |
| 1390 | 5.25 ± 0.20 | 1.47e-2 ± 4.04e-3 | 1.96 ± 0.54 |
| 1580 | 6.66 ± 0.31 | 2.46e-2 ± 7.64e-3 | 2.89 ± 0.90 |

### Viscosity

The viscosity is V/kT times the integral of a shear stress's correlation with itself. Five independent shear stresses were followed, each in two halves of the run, and the error is the standard error of those ten. The table has the integral in mPa s against its upper limit.

| Limit (ps) | 1390 K | 1580 K |
| --- | --- | --- |
| 0.2 | 0.82 ± 0.03 | 0.61 ± 0.03 |
| 0.4 | 1.01 ± 0.03 | 0.69 ± 0.04 |
| 0.6 | 1.13 ± 0.04 | 0.77 ± 0.05 |
| 0.8 | 1.25 ± 0.06 | 0.80 ± 0.03 |
| 1.0 | 1.28 ± 0.08 | 0.82 ± 0.04 |
| 1.2 | 1.25 ± 0.11 | 0.80 ± 0.04 |
| 1.4 | 1.26 ± 0.13 | 0.78 ± 0.05 |
| 1.6 | 1.16 ± 0.17 | 0.79 ± 0.06 |
| 1.8 | 1.13 ± 0.17 | 0.78 ± 0.06 |
| 2.0 | 1.15 ± 0.17 | 0.75 ± 0.07 |
| 2.2 | 1.16 ± 0.18 | 0.75 ± 0.08 |
| 2.4 | 1.16 ± 0.20 | 0.72 ± 0.09 |
| 2.6 | 1.17 ± 0.21 | 0.67 ± 0.08 |
| 2.8 | 1.20 ± 0.23 | 0.60 ± 0.10 |
| 3.0 | 1.20 ± 0.26 | 0.62 ± 0.11 |
| 3.2 | 1.18 ± 0.28 | 0.54 ± 0.12 |
| 3.4 | 1.13 ± 0.30 | 0.48 ± 0.13 |
| 3.6 | 1.10 ± 0.32 | 0.41 ± 0.15 |
| 3.8 | 1.13 ± 0.33 | 0.36 ± 0.16 |
| 4.0 | 1.07 ± 0.30 | 0.34 ± 0.16 |

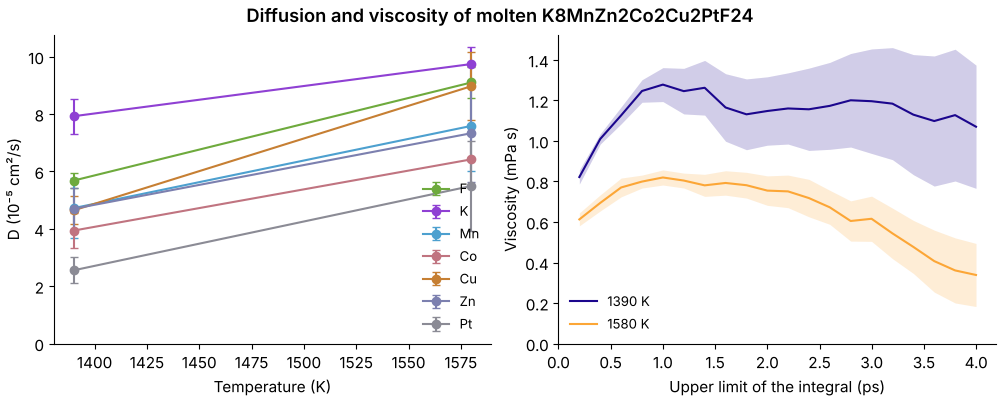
Each element's diffusion coefficient in molten K8MnZn2Co2Cu2PtF24 against temperature (left), and the Green–Kubo integral of its shear stress with its standard error (right). Its noise grows with the limit, so a viscosity is read from the first stretch that rises by under 15%, if there is one, and leaves out any later drift.

Noise grows with the limit, so the value taken is the mean over the first stretch, from 0.6, 1, 1.4 or 2 ps to twice that, in which the integral rises by under 15%. Half that stretch's change is added to its error in quadrature. Failing such a stretch the last is used, and gives only a lower limit if the rise is larger than the error. At 1390 K it is 1.22 ± 0.09 mPa s, from 0.6 to 1.2 ps. At 1580 K it is 0.80 ± 0.04 mPa s, from 0.6 to 1.2 ps.

In the runs of the melt the potential warned, for 4% of the configurations, that its answers are less reliable.

